# Simulated properties of RbVPo3, polymorph S4

The nominal charges in RbVPo3 are Rb +1, V +5 and Po -2. A structure search gave the polymorphs and their orderings their names. PET-MAD and PET-OMat are open learned potentials, and are named wherever they're used. Our DFT code, like VASP, is a plane-wave DFT code. These logs supplement a report on the compound, whose other calculations supply the inputs that aren't derived here.

S4, an ordered state, as partly relaxed in r²SCAN+rVV10 with no U, in fractional coordinates:
P1; a 7.870, b 7.919, c 17.511, α 99.9, β 91.1, γ 119.5
Rb 0.913 0.491 0.204
Rb 0.048 0.701 0.603
Rb 0.244 0.115 0.032
Rb 0.323 0.265 0.405
Rb 0.311 0.470 0.800
V 0.734 0.056 0.665
V 0.683 0.182 0.842
V 0.559 0.787 0.159
V 0.637 0.896 0.331
V 0.703 0.977 0.484
Po 0.550 0.685 0.584
Po 0.518 0.162 0.582
Po 0.055 0.205 0.596
Po 0.766 0.164 0.000
Po 0.953 0.540 0.942
Po 0.510 0.677 0.013
Po 0.330 0.776 0.416
Po 0.834 0.756 0.402
Po 0.850 0.278 0.407
Po 0.428 0.005 0.227
Po 0.422 0.492 0.227
Po 0.923 0.991 0.215
Po 0.310 0.969 0.824
Po 0.829 0.957 0.793
Po 0.767 0.426 0.744
Rb has 8 to 12 Po at 3.62–4.49 Å (uncounted ones from 4.42); V has 4 to 6 Po at 2.51–2.99 Å; V–V contacts of 2.63 Å; Po–Po contacts of 2.97–3.16 Å.
By those neighbours, the Rb polyhedra share corners, edges and faces with one another and form a three-dimensional network; the V polyhedra share edges and faces with one another and form isolated groups. All the bonds between cations and anions together form a three-dimensional network.

A calculation below may use another cell or other axes, or relax the structure again.

## Magnetism of RbVPo3, polymorph S4

These runs are our DFT code's, and start from VASP's structure. Unless another functional is named they are based on r²SCAN, with a Hubbard U where the polymorph has one.

These runs look for the magnetic ground state. They fix a Hubbard U, try several fillings of the open shells, and go on to compare spin orders where there are any to compare.

Starting structure, polymorph S4, from a relaxation in r²SCAN+rVV10 that didn't meet its tolerances
atoms  volume (Å³ an atom)
25     37.158

The state that goes on, after relaxation of the cell and atoms in r²SCAN+D4, polymorph S4
state    atoms  volume (Å³ an atom)  space group  E (eV)       gap (eV)  moments (μB)
start 1  25     36.891               P1           -284567.831  0.0       V +1.88,+1.60,-0.92,+1.68,-1.75 Po |m| 0.02 to 0.17

The primitive cell to which the supercells and wavevectors below refer, and its spins, polymorph S4
a =   7.8106  -0.0650   0.0105  (Å; length 7.811)
b =  -3.9272   6.9672  -0.0464  (Å; length 7.998)
c =  -0.2916  -3.7621  17.0501  (Å; length 17.463)
element  fractional position   moment (μB)
V        0.6992 0.0200 0.6819  +1.89
V        0.7433 0.1967 0.8582  +1.60
V        0.5410 0.7742 0.1530  -0.92
V        0.6313 0.8892 0.3227  +1.68
V        0.7248 0.0149 0.4928  -1.75

Heisenberg fit, E = −Σ J s·s′ over pairs of unit spins within 7.75 Å, polymorph S4: 25 orders, rms energy 109.889 meV, rms miss of an order that is left out 19.228 meV
pair  distance (Å)  pairs a cell  J (meV)  error (meV)
V–V   2.90–2.91     2             0.910    1.619
V–V   3.08–3.08     1             48.876   3.434
V–V   3.31–3.31     1             13.076   3.462
V–V   5.81–5.81     1             -11.580  4.629
V–V   6.14–6.14     1             24.523   3.284
V–V   6.26–6.26     1             2.456    3.838
V–V   6.46–6.46     1             -0.195   3.624
V–V   6.95–6.95     1             0.698    3.224
V–V   7.00–7.00     1             3.260    2.986

Classical Monte Carlo on the fitted couplings, without anisotropy, polymorph S4. The order parameter m is the root of the spins' share in their strongest wavevector, and the other columns are the largest cell's. χ is from the net moment's mean square with nothing subtracted, so in a cell with a net moment it grows with the cell
T (K)  m, 360 spins  m, 1600 spins  m, 4320 spins  C (k_B a spin)  χ (μB/T a spin)  net moment / saturation  wavevector
5      0.860         0.852          0.846          0.83            0.0291           0.007                    0 0.5 0
8.27   0.719         0.714          0.712          1.08            0.0341           0.010                    0 0.5 0
10.2   0.709         0.647          0.629          1.12            0.037            0.012                    0 0.5 0
13.6   0.526         0.442          0.296          0.96            0.0352           0.013                    0 0.5 0
18     0.369         0.218          0.153          0.95            0.0374           0.016                    0.083 0.5 0
22.3   0.322         0.177          0.120          0.91            0.0398           0.018                    0 0.333 0.167
29.6   0.287         0.155          0.103          0.94            0.0329           0.019                    0.167 0.5 0

Peaks in that Monte Carlo, polymorph S4
spins  peak of m's variance (K)  maximum of smoothed C (K)  its height (k_B a spin)
360    12.64                     8.88                       1.16
1600   12.93                     15.6                       1.13
4320   12.85                     7.71                       1.12
peak of m's variance for 8 sets of couplings drawn from the fit's errors, each cooled through half as many temperatures, 360 spins (K): 49.67, 33.34, 31.63, 10.55, 9.13, 37.59, 36.37, 8.55
their standard deviation (K): 15.61
m at the lowest temperature (2 K), from the smallest cell to the largest: 0.949, 0.938, 0.938
the largest cell's strongest wavevector at the 13 temperatures below the peak: 0 0.5 0 at 13
its highest m there: 0.938

The lowest order after its own relaxation in r²SCAN+D4, polymorph S4. A supercell has its own k-mesh, so this energy doesn't compare with the primitive cell's
state         atoms  volume (Å³ an atom)  space group  E (eV)         gap (eV)  moments (μB)
lowest order  50     37.093               P1           -569136.08247  0.0       V |m| 0.21 to 2.14 Po |m| 0.02 to 0.19
runs in which some moments turned over or changed size, to under a third, and which so ended in another state than they started in: this one



Our DFT code, the lowest of the runs with spin–orbit coupling, polymorph S4. Fully relativistic potentials give this energy a zero of its own
Magnetization: |M| = 1.2713 μB,  M = (+0.8934, -0.7425, +0.5163) μB
E sigma→0 (E₀):  -567221.214082 eV

Our DFT code, HSE06+D4, polymorph S4: the lowest order once more, with slower mixing, since none of the final hybrid runs ended in it. It is on the structure that r²SCAN+D4 relaxed, at 500 eV and on a 2×1×1 k-mesh
Crystal: 50 atoms, lattice volume = 1854.641 Å³
Magnetization: 1.0000 μB (470.5000 up, 469.5000 down)
Absolute magnetization: 33.5042 μB (∫|ρ↑−ρ↓|, with the PAW one-centre terms)
E sigma→0 (E₀):  -568732.590232 eV
gap on that mesh (eV): 0.000
element  moment in r²SCAN (μB)  in HSE06 (μB)
V        +1.93                  +2.11
V        +1.86                  +2.07
V        +0.21                  +0.93
V        +2.14                  +2.29
V        +1.93                  +2.15
V        -1.98                  -2.17
V        -1.76                  -1.92
V        +1.51                  +1.61
V        -2.02                  -2.26
V        -2.01                  -2.21
the r²SCAN+D4 relaxation, whose moments this run starts from, had already left that order, so this isn't a run of the lowest order itself

### Limits

An order is the lowest only among the collinear ones that were tried, and on the one state of the open shells that they started from. Any temperature is for classical spins with fitted couplings. For an open f shell that isn't half filled, those leave out the shell's large anisotropy, and the temperature is no prediction.

## Thermal expansion and heat capacity of polymorph S4

The potential here is PET-MAD (pet-mad-s v1.6.0), an open one that learned r²SCAN and covers these elements. It has no spin–orbit coupling, and no bar covers that. Po is given a mass of 208.98, and the heat and damage of radioactive decay are left out.

A harmonic crystal doesn't expand. A real one does because its frequencies change with strain, so that straining it can lower the phonons' free energy at the cost of some elastic energy. Two routes are taken. The first expands to first order about the static structure, which gives every direction. The second finds the least of the free energy over several volumes, which also gives the bulk modulus against temperature, but it keeps the static shape of the cell at each volume. Neither includes the change of frequency that the phonons' own amplitudes bring.

### Polymorph S4

The structure (P1, 25 atoms) was taken from DFT and relaxed again in PET-MAD, since phonons need a structure at rest in the forces that are used. Its volume went from 37.157 to 38.360 Å³ per atom, a change of 3.2%, and the furthest that an atom moved within the cell was 0.318 Å. The conventional cell is then a = 8.016, b = 7.967 and c = 17.751 Å, with α = 99.9°, β = 91.2° and γ = 120.1°.

The force constants come from moving each of the 25 atoms of the primitive cell by ±0.02 Å along three axes, in a supercell of 175 atoms whose shortest repeat is 20.8 Å. On a mesh of 12×12×4 wave vectors, which avoids Γ, the frequencies reach 9.00 THz and average 2.76 THz. The lowest is 0.07 THz, so none is imaginary.

The mesh's modes are spread as follows, per atom of the crystal. Each mode is divided among the elements by their shares of its kinetic energy.

| Frequency (THz) | All | V | Rb | Po |
| --- | --- | --- | --- | --- |
| 0.00 to 0.30 | 0.0419 | 0.0016 | 0.0046 | 0.0358 |
| 0.30 to 0.60 | 0.1550 | 0.0069 | 0.0191 | 0.1289 |
| 0.60 to 0.90 | 0.2535 | 0.0088 | 0.0464 | 0.1983 |
| 0.90 to 1.20 | 0.2365 | 0.0079 | 0.0520 | 0.1767 |
| 1.20 to 1.50 | 0.3144 | 0.0079 | 0.1223 | 0.1843 |
| 1.50 to 1.80 | 0.3699 | 0.0108 | 0.1580 | 0.2010 |
| 1.80 to 2.10 | 0.4047 | 0.0134 | 0.1259 | 0.2654 |
| 2.10 to 2.40 | 0.2888 | 0.0116 | 0.0618 | 0.2154 |
| 2.40 to 2.70 | 0.1040 | 0.0036 | 0.0075 | 0.0929 |
| 2.70 to 3.00 | 0.0712 | 0.0025 | 0.0013 | 0.0674 |
| 3.00 to 3.30 | 0.0400 | 0.0029 | 0.0002 | 0.0369 |
| 3.30 to 3.60 | 0.0800 | 0.0024 | 0.0004 | 0.0772 |
| 3.60 to 3.90 | 0.0400 | 0.0014 | 0.0002 | 0.0385 |
| 4.80 to 5.10 | 0.0400 | 0.0342 | 0.0000 | 0.0058 |
| 5.40 to 5.70 | 0.0800 | 0.0711 | 0.0000 | 0.0089 |
| 5.70 to 6.00 | 0.0400 | 0.0345 | 0.0000 | 0.0055 |
| 6.00 to 6.30 | 0.0400 | 0.0334 | 0.0000 | 0.0066 |
| 6.30 to 6.60 | 0.0400 | 0.0343 | 0.0000 | 0.0057 |
| 6.60 to 6.90 | 0.0400 | 0.0336 | 0.0000 | 0.0064 |
| 6.90 to 7.20 | 0.0400 | 0.0340 | 0.0000 | 0.0060 |
| 7.20 to 7.50 | 0.0400 | 0.0347 | 0.0000 | 0.0053 |
| 7.80 to 8.10 | 0.0800 | 0.0692 | 0.0000 | 0.0108 |
| 8.40 to 8.70 | 0.0400 | 0.0346 | 0.0000 | 0.0054 |
| 8.70 to 9.00 | 0.1200 | 0.1048 | 0.0000 | 0.0151 |

#### Heat capacity and entropy

With x = hν/kT, a mode adds k·x²eˣ/(eˣ − 1)² to the heat capacity, k[x/(eˣ − 1) − ln(1 − e⁻ˣ)] to the entropy, and hν/2 + kT ln(1 − e⁻ˣ) to the free energy. These are averaged over the mesh, and given per atom. The mean square frequency is 13.22 THz², which corresponds to a Debye temperature of (h/k)·√(5⟨ν²⟩/3) = 225 K.

| T (K) | Free energy (meV) | Energy (meV) | Entropy (k) | Cv (k) | Cv (J/(g K)) |
| --- | --- | --- | --- | --- | --- |
| 0 | 17.14 | 17.14 | 0.0000 | 0.0000 | 0.0000 |
| 30 | 16.13 | 18.76 | 1.0145 | 1.3993 | 0.0762 |
| 40 | 15.06 | 20.11 | 1.4648 | 1.7246 | 0.0939 |
| 50 | 13.62 | 21.70 | 1.8750 | 1.9477 | 0.1061 |
| 75 | 8.62 | 26.31 | 2.7376 | 2.2963 | 0.1251 |
| 100 | 1.95 | 31.50 | 3.4289 | 2.5042 | 0.1364 |
| 125 | −6.08 | 37.05 | 4.0032 | 2.6382 | 0.1437 |
| 150 | −15.24 | 42.83 | 4.4926 | 2.7274 | 0.1485 |
| 200 | −36.39 | 54.83 | 5.2933 | 2.8322 | 0.1542 |
| 250 | −60.62 | 67.17 | 5.9318 | 2.8876 | 0.1573 |
| 300 | −87.35 | 79.68 | 6.4614 | 2.9198 | 0.1590 |
| 350 | −116.19 | 92.31 | 6.9131 | 2.9400 | 0.1601 |
| 400 | −146.84 | 105.01 | 7.3066 | 2.9535 | 0.1608 |
| 450 | −179.09 | 117.76 | 7.6550 | 2.9629 | 0.1614 |
| 500 | −212.76 | 130.54 | 7.9676 | 2.9697 | 0.1617 |
| 600 | −283.82 | 156.17 | 8.5099 | 2.9786 | 0.1622 |
| 700 | −359.19 | 181.86 | 8.9695 | 2.9841 | 0.1625 |
| 800 | −438.24 | 207.60 | 9.3682 | 2.9877 | 0.1627 |
| 900 | −520.51 | 233.35 | 9.7202 | 2.9901 | 0.1628 |
| 1000 | −605.66 | 259.13 | 10.0354 | 2.9919 | 0.1629 |

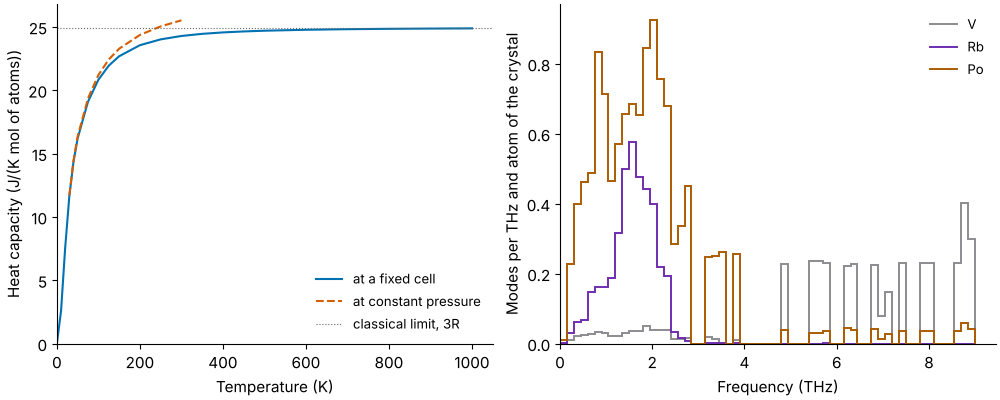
The lattice's heat capacity in S4 (left), and the density of the phonons from which it comes, divided among the elements by their shares of each mode's kinetic energy (right). The curve at constant pressure ends before the strain from warming passes 1.7% in the mean or 3% in one direction.

#### Stiffness

The cell was strained by ±0.6% in each of the six Voigt directions, with shears as engineering strains, and its atoms were relaxed each time. x, y and z are the Cartesian axes in which the conventional cell's unit vectors are a = (1.000, −0.001, −0.001), b = (−0.500, 0.866, −0.002), c = (−0.021, −0.208, 0.978). Stresses are in GPa, and positive in tension.

| Strain | xx | yy | zz | yz | xz | xy | Energy (meV/atom) | Largest shift (Å) |
| --- | --- | --- | --- | --- | --- | --- | --- | --- |
| +xx | 0.130 | 0.048 | 0.035 | 0.001 | −0.009 | −0.001 | 0.096 | 0.035 |
| −xx | −0.157 | −0.053 | −0.042 | −0.002 | −0.003 | 0.003 | 0.110 | 0.017 |
| +yy | 0.050 | 0.122 | 0.035 | −0.001 | 0.001 | 0.004 | 0.087 | 0.055 |
| −yy | −0.056 | −0.147 | −0.045 | −0.001 | 0.000 | −0.003 | 0.100 | 0.028 |
| +zz | 0.040 | 0.037 | 0.147 | 0.005 | 0.003 | 0.001 | 0.106 | 0.050 |
| −zz | −0.041 | −0.041 | −0.158 | −0.006 | −0.006 | −0.001 | 0.114 | 0.048 |
| +yz | 0.000 | 0.000 | 0.002 | 0.029 | 0.002 | −0.008 | 0.020 | 0.022 |
| −yz | −0.002 | −0.004 | −0.007 | −0.029 | −0.002 | 0.009 | 0.020 | 0.017 |
| +xz | −0.009 | −0.003 | 0.003 | 0.003 | 0.011 | 0.005 | 0.009 | 0.029 |
| −xz | −0.003 | 0.002 | −0.003 | −0.002 | −0.024 | −0.004 | 0.016 | 0.017 |
| +xy | −0.004 | 0.003 | −0.002 | −0.008 | 0.002 | 0.036 | 0.025 | 0.018 |
| −xy | 0.002 | −0.007 | 0.000 | 0.008 | −0.003 | −0.036 | 0.025 | 0.014 |

Each column of the stiffness is the difference between two such stresses over 0.012. So C₁₁ = (0.130 − (−0.157))/0.012 = 23.9 GPa. Making the matrix symmetric and giving it the relaxed structure's symmetry changes no entry by more than 0.3 GPa.

| C (GPa) | xx | yy | zz | yz | xz | xy |
| --- | --- | --- | --- | --- | --- | --- |
| xx | 23.9 | 8.6 | 6.6 | 0.2 | −0.5 | −0.4 |
| yy | 8.6 | 22.4 | 6.6 | 0.2 | −0.2 | 0.7 |
| zz | 6.6 | 6.6 | 25.5 | 0.9 | 0.6 | 0.0 |
| yz | 0.2 | 0.2 | 0.9 | 4.9 | 0.4 | −1.4 |
| xz | −0.5 | −0.2 | 0.6 | 0.4 | 2.9 | 0.6 |
| xy | −0.4 | 0.7 | 0.0 | −1.4 | 0.6 | 6.0 |

Its least eigenvalue is 2.6 GPa, so it resists every strain. Its inverse is the compliance S, and one over the sum of S's upper left nine entries is the static bulk modulus under even pressure, 12.7 GPa.

#### Grüneisen parameters

The force constants were calculated again in each of the twelve strained cells. A mode with eigenvector e and angular frequency ω then has γᵢ = −⟨e|∂D/∂εᵢ|e⟩/(2ω²) = −∂ln ω/∂εᵢ, where D is the dynamical matrix, and its volume parameter is the mean of γ along x, y and z. The optical modes at Γ are these. Modes within 0.005 THz share their mean. No separate long-range electric term is added to the phonons, so the splitting of longitudinal from transverse optical modes is missing at Γ and rough near it.

| Mode | THz | Mostly | γ xx | γ yy | γ zz | γ volume |
| --- | --- | --- | --- | --- | --- | --- |
| 4 | 0.31 | Po 81% | 10.93 | −7.07 | −10.45 | −2.20 |
| 5 | 0.41 | Po 68% | −4.59 | −15.25 | 1.57 | −6.09 |
| 6 | 0.45 | Po 91% | 6.05 | 2.11 | 4.77 | 4.31 |
| 7 | 0.48 | Po 80% | 4.03 | 1.49 | 5.80 | 3.77 |
| 8 | 0.63 | Po 61% | 7.18 | −1.05 | 2.45 | 2.86 |
| 9 | 0.72 | Po 91% | 3.69 | −0.88 | 1.15 | 1.32 |
| 10 | 0.76 | Rb 51% | −0.46 | 0.39 | 5.43 | 1.79 |
| 11 | 0.78 | Po 85% | 6.43 | 1.68 | 1.98 | 3.36 |
| 12 | 0.80 | Po 92% | 2.11 | 1.17 | −0.14 | 1.05 |
| 13 | 0.84 | Po 96% | 4.00 | 2.68 | 4.03 | 3.57 |
| 14 | 0.96 | Po 84% | −0.11 | 0.30 | 1.77 | 0.65 |
| 15 | 0.97 | Po 80% | 1.83 | 1.85 | 3.40 | 2.36 |
| 16 | 1.03 | Po 82% | 4.59 | 1.72 | 1.91 | 2.74 |
| 17 | 1.13 | Po 69% | 0.54 | 1.54 | 1.52 | 1.20 |
| 18 | 1.21 | Po 63% | 2.32 | 1.11 | 1.48 | 1.63 |
| 19 | 1.21 | Po 71% | 2.32 | 1.11 | 1.48 | 1.63 |
| 20 | 1.24 | Rb 62% | −0.09 | −0.69 | 3.66 | 0.96 |
| 21 | 1.28 | Po 94% | 1.78 | 0.90 | 1.09 | 1.25 |
| 22 | 1.36 | Po 62% | 3.10 | 0.81 | 2.36 | 2.09 |
| 23 | 1.37 | Rb 57% | 1.06 | 1.64 | 4.34 | 2.34 |
| 24 | 1.43 | Rb 54% | 2.20 | 1.73 | 0.93 | 1.62 |
| 25 | 1.47 | Rb 59% | 1.32 | 2.26 | 1.38 | 1.66 |
| 26 | 1.49 | Po 68% | 1.14 | 0.85 | 0.75 | 0.91 |
| 27 | 1.51 | Po 50% | 1.24 | 0.82 | 0.12 | 0.73 |
| 28 | 1.55 | Rb 51% | 1.51 | 1.39 | 2.28 | 1.72 |
| 29 | 1.57 | Po 72% | 1.41 | 0.17 | 1.52 | 1.04 |
| 30 | 1.58 | Po 62% | 1.25 | 1.37 | 1.48 | 1.37 |
| 31 | 1.61 | Rb 58% | 1.85 | 1.59 | 1.97 | 1.80 |
| 32 | 1.68 | Po 66% | 0.34 | 1.09 | 1.54 | 0.99 |
| 33 | 1.72 | Po 59% | 1.39 | 0.74 | 1.59 | 1.24 |
| 34 | 1.74 | Po 51% | 2.32 | 1.53 | 2.09 | 1.98 |
| 35 | 1.78 | Po 54% | 0.62 | 2.15 | 1.88 | 1.55 |
| 36 | 1.83 | Po 65% | 1.07 | 0.96 | 0.35 | 0.79 |
| 37 | 1.88 | Po 65% | 1.05 | 1.34 | 1.15 | 1.18 |
| 38 | 1.90 | Po 67% | 1.18 | 0.93 | 1.44 | 1.18 |
| 39 | 1.95 | Po 58% | 0.51 | 1.18 | 1.12 | 0.94 |
| 40 | 1.96 | Rb 54% | 1.27 | 1.32 | 1.16 | 1.25 |
| 41 | 1.99 | Po 72% | 0.97 | 1.08 | 0.36 | 0.80 |
| 42 | 2.04 | Po 59% | 1.84 | 1.67 | 0.91 | 1.48 |
| 43 | 2.06 | Po 93% | 0.68 | −0.20 | 0.14 | 0.21 |
| 44 | 2.12 | Po 71% | 2.17 | 1.00 | 0.35 | 1.17 |
| 45 | 2.13 | Po 68% | 1.37 | 2.04 | 0.85 | 1.42 |
| 46 | 2.23 | Po 75% | 1.19 | 1.25 | 0.22 | 0.88 |
| 47 | 2.24 | Po 77% | 1.36 | 1.40 | 0.38 | 1.05 |
| 48 | 2.28 | Po 63% | 1.02 | 1.70 | 0.94 | 1.22 |
| 49 | 2.34 | Po 83% | 1.46 | 1.19 | 0.74 | 1.13 |
| 50 | 2.36 | Po 79% | 0.59 | 0.94 | 1.25 | 0.92 |
| 51 | 2.38 | Po 73% | 1.59 | 1.70 | 0.85 | 1.38 |
| 52 | 2.42 | Po 71% | 1.79 | 1.70 | 0.56 | 1.35 |
| 53 | 2.52 | Po 93% | 0.62 | 0.70 | 0.84 | 0.72 |
| 54 | 2.64 | Po 86% | 0.62 | 0.85 | 0.59 | 0.69 |
| 55 | 2.73 | Po 93% | 0.90 | 0.93 | 0.87 | 0.90 |
| 56 | 2.81 | Po 94% | 0.91 | 1.07 | 0.78 | 0.92 |
| 57 | 3.27 | Po 92% | −0.37 | −0.09 | 0.34 | −0.04 |
| 58 | 3.41 | Po 94% | 0.27 | 0.23 | 0.31 | 0.27 |
| 59 | 3.51 | Po 99% | 0.43 | 0.34 | 0.20 | 0.32 |
| 60 | 3.79 | Po 96% | 0.04 | 0.27 | 0.14 | 0.15 |
| 61 | 4.93 | V 85% | −0.07 | −0.53 | 0.79 | 0.06 |
| 62 | 5.41 | V 88% | −0.42 | −0.29 | 0.44 | −0.09 |
| 63 | 5.66 | V 89% | −0.30 | −0.45 | 0.58 | −0.06 |
| 64 | 5.83 | V 86% | 0.64 | 0.82 | 2.70 | 1.39 |
| 65 | 6.24 | V 83% | 0.41 | −0.07 | −0.02 | 0.11 |
| 66 | 6.35 | V 86% | 1.59 | −0.02 | −0.26 | 0.44 |
| 67 | 6.80 | V 83% | −0.32 | 0.05 | −0.14 | −0.14 |
| 68 | 7.03 | V 86% | −0.28 | −0.56 | 0.12 | −0.24 |
| 69 | 7.36 | V 87% | −0.51 | −0.02 | −0.06 | −0.20 |
| 70 | 7.91 | V 86% | 0.18 | −0.20 | −0.37 | −0.13 |
| 71 | 8.00 | V 87% | 0.14 | −0.17 | −0.27 | −0.10 |
| 72 | 8.58 | V 86% | −0.13 | −0.11 | −0.26 | −0.17 |
| 73 | 8.74 | V 86% | −0.02 | −0.17 | −0.05 | −0.08 |
| 74 | 8.82 | V 88% | −1.07 | −0.66 | −0.79 | −0.84 |
| 75 | 8.98 | V 88% | 0.26 | 0.44 | 0.25 | 0.32 |

Over the whole mesh, with the branches numbered by frequency at each wave vector:

| Branch | Range (THz) | Mean γ | Its standard deviation | Heat capacity at 300 K (k) | Mostly |
| --- | --- | --- | --- | --- | --- |
| 1 | 0.07 to 0.34 | −1.67 | 5.83 | 0.989 | Po 86% |
| 2 | 0.10 to 0.44 | 2.77 | 3.92 | 0.996 | Po 84% |
| 3 | 0.15 to 0.53 | 2.94 | 3.32 | 1.000 | Po 82% |
| 4 | 0.29 to 0.61 | 3.16 | 1.93 | 0.999 | Po 85% |
| 5 | 0.37 to 0.68 | 2.46 | 1.52 | 0.999 | Po 81% |
| 6 | 0.45 to 0.74 | 1.47 | 1.80 | 0.999 | Po 69% |
| 7 | 0.49 to 0.80 | 2.13 | 1.40 | 0.999 | Po 76% |
| 8 | 0.63 to 0.84 | 2.18 | 1.04 | 0.999 | Po 80% |
| 9 | 0.69 to 0.88 | 2.49 | 1.00 | 0.999 | Po 79% |
| 10 | 0.73 to 0.91 | 2.66 | 0.80 | 0.998 | Po 79% |
| 11 | 0.79 to 0.94 | 2.78 | 0.58 | 0.998 | Po 82% |
| 12 | 0.81 to 0.99 | 2.61 | 0.53 | 0.998 | Po 78% |
| 13 | 0.84 to 1.02 | 2.71 | 0.59 | 0.998 | Po 81% |
| 14 | 0.88 to 1.05 | 2.38 | 0.75 | 0.998 | Po 80% |
| 15 | 0.94 to 1.13 | 2.12 | 0.61 | 0.998 | Po 75% |
| 16 | 1.02 to 1.17 | 1.73 | 0.52 | 0.997 | Po 74% |
| 17 | 1.11 to 1.21 | 1.37 | 0.60 | 0.997 | Po 65% |
| 18 | 1.16 to 1.25 | 1.57 | 0.35 | 0.997 | Po 64% |
| 19 | 1.21 to 1.29 | 1.75 | 0.36 | 0.997 | Po 63% |
| 20 | 1.24 to 1.33 | 1.92 | 0.47 | 0.996 | Po 61% |
| 21 | 1.27 to 1.39 | 1.69 | 0.32 | 0.996 | Po 64% |
| 22 | 1.34 to 1.43 | 1.78 | 0.38 | 0.996 | Po 59% |
| 23 | 1.36 to 1.45 | 1.76 | 0.46 | 0.996 | Po 51% |
| 24 | 1.42 to 1.50 | 1.62 | 0.42 | 0.995 | Po 53% |
| 25 | 1.44 to 1.52 | 1.31 | 0.34 | 0.995 | Po 56% |
| 26 | 1.48 to 1.55 | 1.40 | 0.27 | 0.995 | Po 53% |
| 27 | 1.50 to 1.58 | 1.21 | 0.36 | 0.995 | Po 58% |
| 28 | 1.52 to 1.62 | 1.38 | 0.33 | 0.995 | Po 50% |
| 29 | 1.55 to 1.65 | 1.30 | 0.30 | 0.995 | Po 51% |
| 30 | 1.58 to 1.68 | 1.33 | 0.33 | 0.994 | Po 52% |
| 31 | 1.61 to 1.71 | 1.46 | 0.24 | 0.994 | Po 51% |
| 32 | 1.65 to 1.75 | 1.43 | 0.28 | 0.994 | Po 55% |
| 33 | 1.70 to 1.78 | 1.40 | 0.22 | 0.994 | Po 59% |
| 34 | 1.73 to 1.80 | 1.43 | 0.32 | 0.993 | Po 59% |
| 35 | 1.78 to 1.83 | 1.44 | 0.22 | 0.993 | Po 57% |
| 36 | 1.82 to 1.87 | 1.23 | 0.19 | 0.993 | Po 61% |
| 37 | 1.85 to 1.91 | 1.08 | 0.13 | 0.993 | Po 66% |
| 38 | 1.88 to 1.93 | 1.10 | 0.17 | 0.992 | Po 64% |
| 39 | 1.90 to 1.96 | 1.11 | 0.16 | 0.992 | Po 64% |
| 40 | 1.92 to 1.98 | 1.17 | 0.18 | 0.992 | Po 64% |
| 41 | 1.95 to 2.01 | 1.15 | 0.18 | 0.992 | Po 64% |
| 42 | 1.97 to 2.04 | 1.13 | 0.18 | 0.991 | Po 67% |
| 43 | 2.00 to 2.09 | 0.90 | 0.27 | 0.991 | Po 73% |
| 44 | 2.03 to 2.12 | 0.98 | 0.18 | 0.991 | Po 71% |
| 45 | 2.06 to 2.15 | 1.01 | 0.26 | 0.991 | Po 72% |
| 46 | 2.09 to 2.23 | 0.96 | 0.16 | 0.990 | Po 76% |
| 47 | 2.13 to 2.24 | 1.00 | 0.17 | 0.990 | Po 75% |
| 48 | 2.17 to 2.29 | 1.08 | 0.23 | 0.989 | Po 72% |
| 49 | 2.21 to 2.33 | 0.91 | 0.13 | 0.989 | Po 75% |
| 50 | 2.26 to 2.35 | 1.05 | 0.17 | 0.989 | Po 74% |
| 51 | 2.28 to 2.38 | 1.10 | 0.13 | 0.988 | Po 75% |
| 52 | 2.38 to 2.43 | 1.06 | 0.10 | 0.988 | Po 78% |
| 53 | 2.50 to 2.58 | 0.66 | 0.07 | 0.987 | Po 90% |
| 54 | 2.58 to 2.63 | 0.65 | 0.12 | 0.986 | Po 92% |
| 55 | 2.67 to 2.74 | 0.70 | 0.07 | 0.984 | Po 94% |
| 56 | 2.78 to 2.84 | 0.85 | 0.05 | 0.983 | Po 95% |
| 57 | 3.23 to 3.26 | −0.12 | 0.03 | 0.978 | Po 92% |
| 58 | 3.35 to 3.41 | 0.18 | 0.04 | 0.976 | Po 94% |
| 59 | 3.48 to 3.52 | 0.25 | 0.03 | 0.974 | Po 99% |
| 60 | 3.75 to 3.79 | 0.22 | 0.03 | 0.970 | Po 96% |
| 61 | 4.91 to 4.93 | 0.03 | 0.01 | 0.950 | V 85% |
| 62 | 5.40 to 5.43 | −0.08 | 0.01 | 0.940 | V 89% |
| 63 | 5.65 to 5.67 | −0.05 | 0.01 | 0.934 | V 89% |
| 64 | 5.82 to 5.85 | 1.41 | 0.01 | 0.930 | V 86% |
| 65 | 6.24 to 6.28 | 0.20 | 0.06 | 0.921 | V 84% |
| 66 | 6.35 to 6.36 | 0.37 | 0.04 | 0.918 | V 86% |
| 67 | 6.80 to 6.86 | −0.12 | 0.01 | 0.906 | V 84% |
| 68 | 7.03 to 7.09 | −0.25 | 0.01 | 0.900 | V 85% |
| 69 | 7.36 to 7.40 | −0.16 | 0.02 | 0.892 | V 87% |
| 70 | 7.91 to 7.93 | −0.09 | 0.04 | 0.876 | V 86% |
| 71 | 7.98 to 8.03 | −0.09 | 0.02 | 0.874 | V 87% |
| 72 | 8.58 to 8.62 | −0.16 | 0.01 | 0.856 | V 86% |
| 73 | 8.74 to 8.82 | −0.09 | 0.02 | 0.851 | V 86% |
| 74 | 8.81 to 8.87 | −0.87 | 0.03 | 0.849 | V 88% |
| 75 | 8.98 to 9.00 | 0.34 | 0.02 | 0.844 | V 88% |

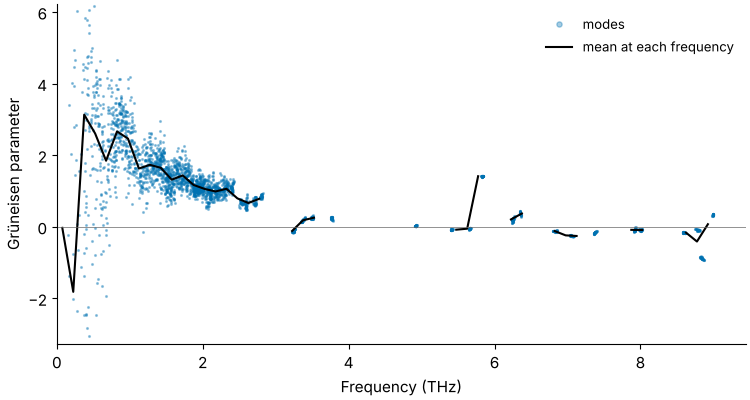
The volume Grüneisen parameters of 2,500 modes of S4 picked at random from the mesh, of which 42 lie outside the plot. A positive one softens as the crystal swells. Modes with a negative one hold 15.5% of the heat capacity at 300 K.

#### Expansion to first order

Warming at a fixed cell builds up a thermal pressure, positive in compression, whose slope with temperature is Σ c·γᵢ/V over the modes, where c is a mode's heat capacity. Letting the cell yield turns that into α = S·Σ c·γ/V. At 300 K, Cv = 2.9198 k per atom and V = 38.360 Å³ per atom, so Cv/V = 1.0509 MPa/K.

| Direction | γ, weighted by heat capacity | Thermal pressure's slope (MPa/K) | α (10⁻⁶/K) |
| --- | --- | --- | --- |
| xx | 1.574 | 1.654 | 62.50 |
| yy | 0.767 | 0.806 | 5.43 |
| zz | 1.149 | 1.208 | 26.89 |
| yz | 0.088 | 0.093 | −0.44 |
| xz | 0.305 | 0.321 | 118.36 |
| xy | −0.001 | −0.001 | −7.56 |

The first three add up to a volume coefficient of 94.8×10⁻⁶/K, and the shears are engineering strains. The tensor's principal values are −17.3, 5.5, 106.6×10⁻⁶/K. Zero-point motion alone swells the static cell by 0.32% in volume. The heat capacity at constant pressure adds T·V·α·C·α, which is 0.1485 k per atom at 300 K.

| T (K) | γ = αBV/Cv | α along a (10⁻⁶/K) | along b | along c | α volume | Volume over the static one (%) | Cp (J/(K mol of atoms)) |
| --- | --- | --- | --- | --- | --- | --- | --- |
| 30 | 1.595 | 48.70 | 6.05 | 12.12 | 63.02 | 0.407 | 11.693 |
| 40 | 1.519 | 53.52 | 11.50 | 15.60 | 73.97 | 0.476 | 14.442 |
| 50 | 1.462 | 56.26 | 14.78 | 17.80 | 80.44 | 0.554 | 16.342 |
| 75 | 1.359 | 59.47 | 18.80 | 20.72 | 88.15 | 0.766 | 19.355 |
| 100 | 1.290 | 60.76 | 20.55 | 22.02 | 91.23 | 0.991 | 21.196 |
| 125 | 1.244 | 61.40 | 21.47 | 22.67 | 92.70 | 1.221 | 22.421 |
| 150 | 1.214 | 61.76 | 22.02 | 23.03 | 93.50 | 1.454 | 23.272 |
| 200 | 1.179 | 62.12 | 22.61 | 23.39 | 94.28 | 1.924 | 24.359 |
| 250 | 1.160 | 62.29 | 22.90 | 23.55 | 94.64 | 2.396 | 25.032 |
| 300 | 1.150 | 62.38 | 23.06 | 23.63 | 94.83 | 2.870 | 25.511 |

Under 30 K the mesh is too coarse for the few modes that count. By 350 K the strain from warming has passed 1.7% in the mean or 3% in one direction, and a theory of first order gives no value.

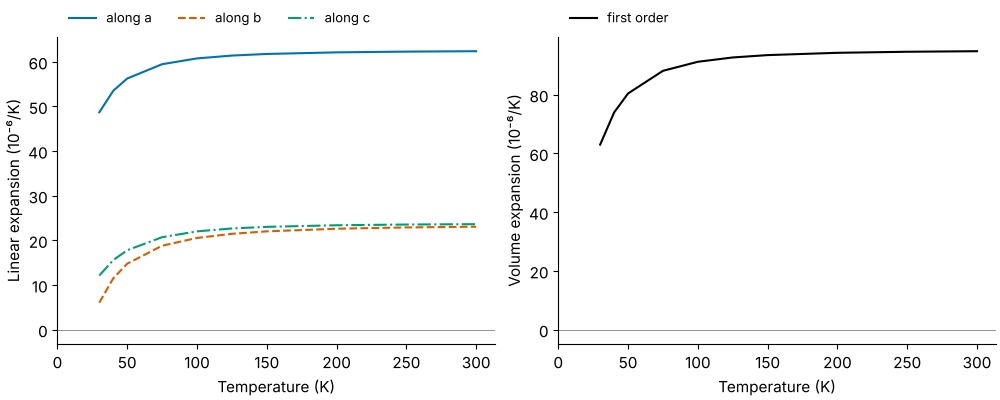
The coefficients of thermal expansion of S4, along the conventional cell's axes to first order (left) and of its volume (right). The first-order curves end before the strain from warming passes 1.7% in the mean or 3% in one direction.

#### The quasi-harmonic approximation over volume

At each of these volumes the cell's shape and the atoms were relaxed in the static potential, and the phonons were calculated again. Energies are in meV per atom, the static one being measured from the static minimum.

| Change (%) | Volume (Å³/atom) | Static energy | Static pressure (GPa) | Lowest mode (THz) | Mean (THz) | Phonons' free energy at 0 K | 300 K | 600 K | 900 K | In the fit |
| --- | --- | --- | --- | --- | --- | --- | --- | --- | --- | --- |
| 0.0 | 38.360 | 0.00 | 0.000 | 0.07 | 2.762 | 17.14 | −87.36 | −283.84 | −520.54 | no |
| 1.0 | 38.744 | 0.15 | −0.122 | 0.07 | 2.749 | 17.05 | −87.91 | −284.93 | −522.16 | no |
| 2.0 | 39.128 | 0.57 | −0.233 | 0.07 | 2.735 | 16.97 | −88.92 | −286.95 | −525.19 | no |
| 3.5 | 39.703 | 1.64 | −0.358 | 0.07 | 2.722 | 16.89 | −89.32 | −287.74 | −526.38 | no |
| 5.0 | 40.278 | 3.17 | −0.492 | 0.08 | 2.720 | 16.87 | −89.12 | −287.35 | −525.79 | no |
| 7.0 | 41.046 | 5.93 | −0.655 | 0.08 | 2.701 | 16.76 | −90.18 | −289.45 | −528.93 | no |
| 9.5 | 42.005 | 10.37 | −0.822 | 0.07 | 2.669 | 16.56 | −92.93 | −294.94 | −537.17 | no |

The scan's 2 volumes below the static one aren't shown, and the fit uses none of them.

Modes that are imaginary or under 0.1 THz are left out of the sums, and take their entropy with them. So the fit uses the longest run of volumes round the static one in which a real lowest mode keeps a third of its frequency, the share that is left out changes by under 0.05%, the cell relaxed, and the results lie on smooth curves.

Fewer than five volumes remain, or the least free energy lies outside them even at 0 K, so this route gives no value.

#### Error bars

The first-order calculation was repeated with a supercell of 75 atoms, a mesh of 8×8×4 and strains of ±1.0%. Its lowest mode is 0.08i THz. At 300 K the two runs give the following.

| Run | α along a (10⁻⁶/K) | along b | along c | α volume | γ = αBV/Cv | Static B (GPa) | Cp (J/(K mol of atoms)) | Entropy (J/(K mol of atoms)) |
| --- | --- | --- | --- | --- | --- | --- | --- | --- |
| Main | 62.38 | 23.06 | 23.63 | 94.83 | 1.15 | 12.74 | 25.51 | 53.72 |
| Repeated | 30.44 | 2.16 | 42.20 | 90.59 | 1.10 | 12.72 | 25.09 | 53.47 |

The potential was tested against r²SCAN+rVV10 in a cell of 25 atoms of S4, at rest and with every atom moved at random by about 0.06 Å along each axis, one way and then the opposite way. The part of the forces that changes sign is harmonic, and the part that keeps its sign is anharmonic.

| Part | DFT's rms force (eV/Å) | The potential's over DFT's, by least squares | Rms miss |
| --- | --- | --- | --- |
| Harmonic | 0.7340 | 0.98 | 6% |
| Anharmonic | 0.2443 | 0.98 | 14% |

Scaling each set of constants to match DFT gives a further row. The expansion goes as the cubic constants over the square of the harmonic ones, γ as their plain ratio, B as the harmonic ones, and the entropy as −1.5R times their logarithm.

| Value | Source | Arithmetic | Change |
| --- | --- | --- | --- |
| Volume expansion, first order (10⁻⁶/K) | supercell, mesh and strain | 90.59 − 94.83 | −4.24 |
| Volume expansion, first order (10⁻⁶/K) | the overall force ratio to DFT | 94.83 × (0.98²/0.98 − 1) | −1.90 |
| Grüneisen parameter, αBV/Cv | supercell, mesh and strain | 1.10 − 1.15 | −0.05 |
| Grüneisen parameter, αBV/Cv | the overall force ratio to DFT | 1.15 × (0.98/0.98 − 1) | 0.00 |
| Cp (J/(K mol of atoms)) | supercell, mesh and strain | 25.09 − 25.51 | −0.42 |
| Cp (J/(K mol of atoms)) | the expansion's bar | 2 × 4.65/129.41 × 1.23, which is Cp − Cv; 129.41 is the sum of the principal expansions without their signs | 0.09 |
| Vibrational entropy (J/(K mol of atoms)) | supercell, mesh and strain | 53.47 − 53.72 | −0.25 |
| Vibrational entropy (J/(K mol of atoms)) | the overall force ratio to DFT | 1.5R × ln 0.98 | −0.25 |
| Static bulk modulus (GPa) | supercell, mesh and strain | 12.72 − 12.74 | −0.02 |
| Static bulk modulus (GPa) | the overall force ratio to DFT | 12.74 × (1/0.98 − 1) | 0.26 |

A value's bar is the root of the sum of the squares of its changes, and at least one in the last place that is printed.

### The polymorph's values

| At 300 K | Value | Error bar | The bar covers |
| --- | --- | --- | --- |
| Volume expansion, first order (10⁻⁶/K) | 94.8 | ±4.6 | supercell, mesh and strain; the overall force ratio to DFT |
| Grüneisen parameter, αBV/Cv | 1.15 | ±0.05 | supercell, mesh and strain; the overall force ratio to DFT |
| Cp (J/(K mol of atoms)) | 25.51 | ±0.43 | supercell, mesh and strain; the expansion's bar |
| Vibrational entropy (J/(K mol of atoms)) | 53.72 | ±0.35 | supercell, mesh and strain; the overall force ratio to DFT |
| Static bulk modulus (GPa) | 12.7 | ±0.3 | supercell, mesh and strain; the overall force ratio to DFT |
| Cp (J/(g K)) | 0.167 | ±0.003 | supercell, mesh and strain; the expansion's bar |
| Debye temperature of the hot limit, from the mean square frequency (K) | 225 | not calculated | nothing |

The linear expansion of S4 at 300 K, to first order and in 10⁻⁶/K, is:

| Run | Along a | Along b | Along c | Least principal value | Middle | Greatest |
| --- | --- | --- | --- | --- | --- | --- |
| Main | 62.4 | 23.1 | 23.6 | −17.3 | 5.5 | 106.6 |
| Repeated with other settings | 30.4 | 2.2 | 42.2 | 2.1 | 29.5 | 59.0 |

As a test, six supercells were drawn from the harmonic phonons' own distribution of displacements, with zero-point motion. This is the rms force that the harmonic constants miss in them, as a share of the whole, at the first of 100, 300 and 600 K where it passes 40%. A large share need not shift an element's mean frequency much.

| T (K) | All atoms of S4 | V | Rb | Po |
| --- | --- | --- | --- | --- |
| 300 | 32% | 29% | 47% | 31% |
| 600 | 49% | 43% | 68% | 47% |

No bar covers anharmonicity beyond the quasi-harmonic level or the functional's error. The test against DFT enters only as overall ratios of the forces in a fixed cell, and strains nothing, so the potential's error can be far over these bars, most of all in the bulk modulus. Over all directions, the two runs' linear expansions of S4 differ by up to 66.6 × 10⁻⁶/K, or 54% of the range of the main run's principal values, so the anisotropy isn't resolved. For S4 the route over volume gave too little to compare with, so the expansion's bar lacks the two theories' difference, which may be its largest part. For these phonons DFT's structure of S4 was relaxed afresh in PET-MAD, which changed it by 3.2% in volume and up to 0.32 Å in an atom's place. The phonons are those of the result, which can differ from the search's structure too. In S4 49% of the rms force at 600 K isn't harmonic, so its values at that temperature and above are rough. For Rb in S4 47% of the rms force isn't harmonic at 300 K, so that element's motion is rough from there. No separate long-range electric term is added to the phonons, so the splitting of longitudinal from transverse optical modes is missing at Γ and rough near it. Values above room temperature assume that the phase survives. The electrons' heat capacity is left out.



## Powder patterns and thermal motion of polymorph S4

DFT here is VASP in r²SCAN+rVV10.

The potential here is PET-MAD (pet-mad-s v1.6.0), an open one that learned r²SCAN and covers these elements. It has no spin–orbit coupling, and no bar covers that. Po is given a mass of 208.98, and the heat and damage of radioactive decay are left out.

A powder pattern is how a laboratory would recognise the phase. The lines' places follow from the cell by Bragg's law, λ = 2d sin θ, and their strengths from the structure factor F = Σ f·exp(−2π² g·U·g)·exp(2πi g·r), summed over the atoms. Here g is the reciprocal vector of length 1/d, r an atom's place, U its tensor of mean square displacements, and f its scattering strength. For X-rays f starts at the atomic number and falls with sin θ/λ, and for neutrons it's a fixed length, which doesn't grow with the atomic number. Both come from standard tables for neutral, natural atoms. The wavelength is set to λ = 1.5406 Å (copper Kα₁) throughout.

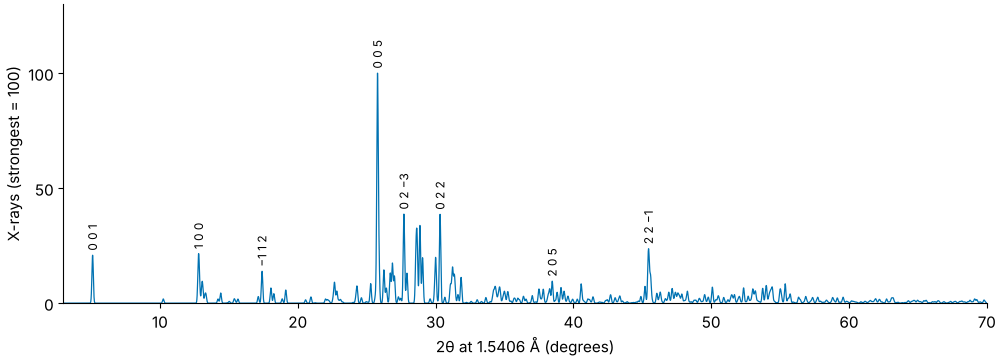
The calculated powder pattern of S4, for X-rays. Lines are given a full width of 0.12°, and some strong peaks are labelled, in the conventional cell of S4, by the reflection that adds the most at their top.

### Polymorph S4

DFT's static cell, in P1, has a = 7.870, b = 7.919 and c = 17.511 Å, with α = 99.9°, β = 91.1° and γ = 119.5°. The thermal strain comes from PET-MAD's phonons in twelve strained cells. To first order it is the elastic compliance times Σ E·γ/V, where E is a mode's energy with its zero-point part, γ its Grüneisen tensor and V the volume. At 300 K that gives 1.88%, 0.72% and 0.72% along a, b and c. The cell then has a = 8.020, b = 7.975 and c = 17.641 Å, with α = 100.8°, β = 89.1° and γ = 120.0°, which is 2.9% larger in volume. The fractional coordinates are left as DFT's.

#### Thermal motion

An atom of mass m has U = Σ E·e·e*/(m·ω²), averaged over the mesh's wave vectors and summed over the branches, where E is a mode's energy with its zero-point part and e the atom's part of its eigenvector. These come from PET-MAD's harmonic phonons, on a mesh of 12×12×4. A finite mesh misses a little of the longest waves' motion. At 300 K the distinct sites have the following, in Å², with B = 8π²U for the mean.

| Element and Wyckoff letter | x | y | z | Least U | Middle | Greatest | Mean U | B |
| --- | --- | --- | --- | --- | --- | --- | --- | --- |
| V a | 0.7343 | 0.0557 | 0.6653 | 0.0184 | 0.0225 | 0.0310 | 0.0240 | 1.89 |
| V a | 0.6832 | 0.1822 | 0.8422 | 0.0199 | 0.0278 | 0.0388 | 0.0288 | 2.28 |
| V a | 0.5594 | 0.7866 | 0.1590 | 0.0194 | 0.0232 | 0.0359 | 0.0262 | 2.07 |
| V a | 0.6370 | 0.8957 | 0.3309 | 0.0196 | 0.0201 | 0.0227 | 0.0208 | 1.64 |
| V a | 0.7034 | 0.9773 | 0.4842 | 0.0210 | 0.0271 | 0.0290 | 0.0257 | 2.03 |
| Rb a | 0.9133 | 0.4906 | 0.2040 | 0.0388 | 0.0435 | 0.0710 | 0.0511 | 4.03 |
| Rb a | 0.0484 | 0.7012 | 0.6028 | 0.0316 | 0.0442 | 0.0492 | 0.0417 | 3.29 |
| Rb a | 0.2437 | 0.1146 | 0.0319 | 0.0358 | 0.0915 | 0.2455 | 0.1243 | 9.81 |
| Rb a | 0.3228 | 0.2647 | 0.4054 | 0.0332 | 0.0350 | 0.0377 | 0.0353 | 2.79 |
| Rb a | 0.3110 | 0.4704 | 0.8001 | 0.0352 | 0.0501 | 0.0669 | 0.0507 | 4.01 |
| Po a | 0.5504 | 0.6853 | 0.5837 | 0.0208 | 0.0286 | 0.0357 | 0.0284 | 2.24 |
| Po a | 0.5179 | 0.1619 | 0.5824 | 0.0194 | 0.0333 | 0.0451 | 0.0326 | 2.58 |
| Po a | 0.0554 | 0.2048 | 0.5963 | 0.0177 | 0.0243 | 0.0318 | 0.0246 | 1.94 |
| Po a | 0.7660 | 0.1643 | 0.0003 | 0.0226 | 0.0431 | 0.0538 | 0.0398 | 3.15 |
| Po a | 0.9527 | 0.5404 | 0.9424 | 0.0225 | 0.0513 | 0.2084 | 0.0940 | 7.43 |
| Po a | 0.5101 | 0.6774 | 0.0130 | 0.0199 | 0.0532 | 0.1624 | 0.0785 | 6.20 |
| Po a | 0.3297 | 0.7760 | 0.4163 | 0.0182 | 0.0271 | 0.0301 | 0.0252 | 1.99 |
| Po a | 0.8343 | 0.7559 | 0.4019 | 0.0182 | 0.0240 | 0.0269 | 0.0231 | 1.82 |
| Po a | 0.8503 | 0.2784 | 0.4067 | 0.0175 | 0.0264 | 0.0281 | 0.0240 | 1.89 |
| Po a | 0.4275 | 0.0050 | 0.2273 | 0.0195 | 0.0323 | 0.0545 | 0.0354 | 2.80 |
| Po a | 0.4216 | 0.4923 | 0.2275 | 0.0171 | 0.0273 | 0.0385 | 0.0277 | 2.18 |
| Po a | 0.9226 | 0.9914 | 0.2151 | 0.0198 | 0.0281 | 0.0367 | 0.0282 | 2.23 |
| Po a | 0.3099 | 0.9689 | 0.8239 | 0.0294 | 0.0380 | 0.0409 | 0.0361 | 2.85 |
| Po a | 0.8289 | 0.9568 | 0.7933 | 0.0250 | 0.0277 | 0.0370 | 0.0299 | 2.36 |
| Po a | 0.7667 | 0.4262 | 0.7443 | 0.0231 | 0.0268 | 0.0680 | 0.0393 | 3.10 |

| T (K) | Mean U of V | Mean U of Rb | Mean U of Po |
| --- | --- | --- | --- |
| 0 | 0.0024 | 0.0045 | 0.0020 |
| 100 | 0.0090 | 0.0206 | 0.0128 |
| 200 | 0.0169 | 0.0405 | 0.0252 |
| 300 | 0.0251 | 0.0606 | 0.0378 |
| 400 | 0.0333 | 0.0807 | 0.0503 |
| 600 | 0.0498 | 0.1210 | 0.0755 |
| 900 | 0.0746 | 0.1814 | 0.1132 |

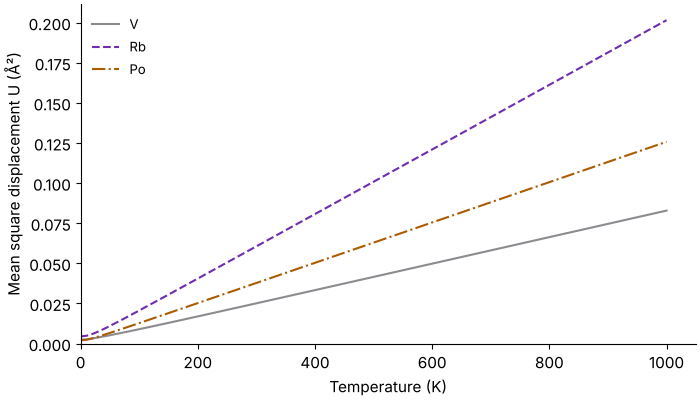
The harmonic mean square displacement along one direction in S4, averaged over directions and over each element's atoms. What remains at 0 K is zero-point motion.

#### The strongest X-ray line, worked through

For 0 0 5, d = 3.4512 Å, so 2θ = 25.79° and sin θ/λ = 0.1449 per Å. Each element's sum is over its atoms in the calculated cell of 25, and holds their phases and thermal factors.

| Element | f (electrons) | Sum, real part | Imaginary part |
| --- | --- | --- | --- |
| V | 18.84 | −1.336 | 0.519 |
| Rb | 31.90 | 4.172 | 1.129 |
| Po | 75.56 | 10.445 | 0.498 |

Adding f times each sum gives |F| = 901.0 electrons. The line's strength is |F|² times the number of equivalent reflections, 2, times the Lorentz and polarisation factor (1 + cos²2θ)/(sin²θ·cos θ) = 37.3.

#### Lines

From 2θ = 3.1° to 70°, 261 distinct reflections reach 1% of the strongest for X-rays. These are the 150 strongest. Reflections that overlap are listed apart.

| h k l | d (Å) | 2θ (°) | Equivalents | X-ray F (electrons) | X-ray strength (strongest = 100) |
| --- | --- | --- | --- | --- | --- |
| 0 0 1 | 17.2562 | 5.12 | 2 | 102.1 | 34.5 |
| 0 0 2 | 8.6281 | 10.24 | 2 | 60.7 | 3.0 |
| 1 0 0 | 6.9137 | 12.79 | 2 | 233.2 | 28.4 |
| 1 −1 0 | 6.8775 | 12.86 | 2 | 166.3 | 14.3 |
| 0 1 −1 | 6.7844 | 13.04 | 2 | 131.4 | 8.7 |
| 0 1 0 | 6.7543 | 13.10 | 2 | 140.4 | 9.8 |
| 1 −1 1 | 6.6695 | 13.26 | 2 | 97.2 | 4.6 |
| 1 0 −1 | 6.6306 | 13.34 | 2 | 104.8 | 5.3 |
| 1 0 1 | 6.2242 | 14.22 | 2 | 84.0 | 3.0 |
| −1 1 1 | 6.1408 | 14.41 | 2 | 133.4 | 7.3 |
| 0 0 3 | 5.7521 | 15.39 | 2 | 88.9 | 2.8 |
| 1 0 −2 | 5.6535 | 15.66 | 2 | 92.0 | 2.9 |
| 1 0 2 | 5.1695 | 17.14 | 2 | 128.3 | 4.7 |
| −1 1 2 | 5.0890 | 17.41 | 2 | 286.9 | 22.9 |
| 0 1 −3 | 4.9096 | 18.05 | 2 | 205.4 | 10.9 |
| 0 1 2 | 4.8531 | 18.27 | 2 | 164.4 | 6.8 |
| 1 −1 3 | 4.6980 | 18.87 | 2 | 114.4 | 3.1 |
| 1 0 −3 | 4.6352 | 19.13 | 2 | 203.1 | 9.5 |
| 1 0 3 | 4.2354 | 20.96 | 2 | 153.1 | 4.5 |
| 0 1 −4 | 4.0343 | 22.02 | 2 | 130.6 | 2.9 |
| 1 1 0 | 3.9363 | 22.57 | 2 | 136.2 | 3.0 |
| 2 −1 1 | 3.9200 | 22.67 | 2 | 275.3 | 12.2 |
| −2 1 1 | 3.8911 | 22.84 | 2 | 232.1 | 8.6 |
| −1 2 1 | 3.6728 | 24.21 | 2 | 146.1 | 3.0 |
| 2 −1 2 | 3.6596 | 24.30 | 2 | 288.8 | 11.6 |
| −2 1 2 | 3.6129 | 24.62 | 2 | 169.1 | 3.9 |
| 1 0 4 | 3.5183 | 25.29 | 2 | 331.1 | 14.1 |
| −1 1 4 | 3.4721 | 25.64 | 2 | 188.3 | 4.4 |
| 2 0 0 | 3.4568 | 25.75 | 2 | 422.7 | 22.1 |
| 2 −2 1 | 3.4527 | 25.78 | 2 | 364.0 | 16.3 |
| 0 2 −1 | 3.4517 | 25.79 | 2 | 337.2 | 14.0 |
| 0 0 5 | 3.4512 | 25.79 | 2 | 901.0 | 100.0 |
| 2 0 −1 | 3.4508 | 25.80 | 2 | 343.2 | 14.5 |
| 2 −2 0 | 3.4387 | 25.89 | 2 | 496.3 | 30.1 |
| 0 2 −2 | 3.3922 | 26.25 | 2 | 447.6 | 23.8 |
| 0 1 −5 | 3.3688 | 26.44 | 2 | 254.2 | 7.6 |
| 0 1 4 | 3.3359 | 26.70 | 2 | 221.2 | 5.6 |
| 2 −2 2 | 3.3347 | 26.71 | 2 | 323.3 | 12.0 |
| 2 0 1 | 3.3313 | 26.74 | 2 | 197.1 | 4.4 |
| 2 −1 3 | 3.3155 | 26.87 | 2 | 273.6 | 8.5 |
| 2 0 −2 | 3.3153 | 26.87 | 2 | 419.2 | 19.9 |
| −2 2 1 | 3.2976 | 27.02 | 2 | 414.0 | 19.1 |
| −2 1 3 | 3.2636 | 27.30 | 2 | 203.7 | 4.5 |
| 1 −1 5 | 3.2444 | 27.47 | 2 | 179.9 | 3.5 |
| 0 2 −3 | 3.2176 | 27.70 | 2 | 767.0 | 62.3 |
| 1 0 −5 | 3.2074 | 27.79 | 2 | 172.9 | 3.1 |
| 0 2 1 | 3.1920 | 27.93 | 2 | 430.2 | 19.3 |
| 2 −2 3 | 3.1208 | 28.58 | 2 | 568.8 | 32.1 |
| 2 0 2 | 3.1121 | 28.66 | 2 | 647.1 | 41.3 |
| 2 0 −3 | 3.0904 | 28.87 | 2 | 759.2 | 55.9 |
| −2 2 2 | 3.0704 | 29.06 | 2 | 583.9 | 32.6 |
| 1 1 3 | 3.0148 | 29.61 | 2 | 183.0 | 3.1 |
| 1 0 5 | 2.9809 | 29.95 | 2 | 292.6 | 7.7 |
| 0 2 −4 | 2.9749 | 30.01 | 2 | 567.2 | 28.7 |
| −1 1 5 | 2.9464 | 30.31 | 2 | 199.4 | 3.5 |
| 0 2 2 | 2.9447 | 30.33 | 2 | 833.7 | 60.7 |
| −2 1 4 | 2.9126 | 30.67 | 2 | 223.1 | 4.2 |
| 0 0 6 | 2.8760 | 31.07 | 2 | 354.4 | 10.4 |
| 0 1 −6 | 2.8689 | 31.15 | 2 | 208.8 | 3.6 |
| 2 −2 4 | 2.8613 | 31.24 | 2 | 541.3 | 24.0 |
| 2 0 3 | 2.8501 | 31.36 | 2 | 452.9 | 16.7 |
| 0 1 5 | 2.8440 | 31.43 | 2 | 242.6 | 4.8 |
| 2 0 −4 | 2.8268 | 31.63 | 2 | 278.3 | 6.2 |
| −2 2 3 | 2.8071 | 31.85 | 2 | 485.7 | 18.5 |
| −1 2 4 | 2.6610 | 33.65 | 2 | 240.7 | 4.0 |
| 2 1 −1 | 2.6194 | 34.20 | 2 | 295.7 | 5.9 |
| 2 −3 1 | 2.6123 | 34.30 | 2 | 229.0 | 3.5 |
| 1 2 −1 | 2.6107 | 34.32 | 2 | 300.4 | 6.0 |
| 1 −3 1 | 2.6052 | 34.40 | 2 | 295.3 | 5.8 |
| 2 0 4 | 2.5847 | 34.68 | 2 | 341.3 | 7.6 |
| −3 2 1 | 2.5680 | 34.91 | 2 | 225.7 | 3.3 |
| 2 0 −5 | 2.5624 | 34.99 | 2 | 287.8 | 5.3 |
| 1 −2 6 | 2.5593 | 35.03 | 2 | 209.0 | 2.8 |
| −2 2 4 | 2.5445 | 35.24 | 2 | 281.1 | 5.0 |
| 2 −3 3 | 2.5140 | 35.69 | 2 | 214.2 | 2.8 |
| 3 −1 2 | 2.4950 | 35.97 | 2 | 238.1 | 3.4 |
| 0 2 4 | 2.4266 | 37.02 | 2 | 308.4 | 5.4 |
| 1 1 5 | 2.3978 | 37.48 | 2 | 230.6 | 2.9 |
| 2 −3 4 | 2.3964 | 37.50 | 2 | 337.5 | 6.3 |
| 1 0 −7 | 2.3922 | 37.57 | 2 | 236.1 | 3.1 |
| −1 2 5 | 2.3768 | 37.82 | 2 | 422.8 | 9.7 |
| 2 −1 6 | 2.3558 | 38.17 | 2 | 320.3 | 5.4 |
| 2 −2 6 | 2.3490 | 38.29 | 2 | 434.1 | 9.9 |
| 1 2 2 | 2.3395 | 38.45 | 2 | 341.1 | 6.1 |
| 2 0 5 | 2.3378 | 38.48 | 2 | 443.1 | 10.2 |
| 2 0 −6 | 2.3176 | 38.83 | 2 | 345.8 | 6.1 |
| −2 2 5 | 2.3020 | 39.10 | 2 | 459.6 | 10.6 |
| 1 −2 7 | 2.2896 | 39.32 | 2 | 395.0 | 7.7 |
| 1 1 −7 | 2.2734 | 39.61 | 2 | 308.6 | 4.6 |
| 0 2 −7 | 2.2222 | 40.56 | 2 | 542.7 | 13.6 |
| 0 2 5 | 2.1971 | 41.05 | 2 | 253.0 | 2.9 |
| −1 3 3 | 2.1786 | 41.41 | 2 | 242.9 | 2.6 |
| 2 0 −7 | 2.1000 | 43.04 | 2 | 292.6 | 3.5 |
| 2 1 −6 | 2.0843 | 43.38 | 2 | 314.5 | 3.9 |
| 0 2 −8 | 2.0171 | 44.90 | 2 | 360.8 | 4.8 |
| 4 −2 0 | 2.0047 | 45.19 | 2 | 561.0 | 11.4 |
| 4 −2 1 | 1.9952 | 45.42 | 2 | 280.4 | 2.8 |
| 2 2 −2 | 1.9950 | 45.43 | 2 | 436.8 | 6.8 |
| 2 2 −1 | 1.9946 | 45.43 | 2 | 682.1 | 16.7 |
| 2 −4 2 | 1.9922 | 45.49 | 2 | 732.1 | 19.2 |
| 2 −4 1 | 1.9880 | 45.59 | 2 | 430.9 | 6.6 |
| −4 2 1 | 1.9875 | 45.61 | 2 | 569.3 | 11.5 |
| 2 2 −3 | 1.9692 | 46.05 | 2 | 410.5 | 5.9 |
| 4 −2 2 | 1.9600 | 46.28 | 2 | 344.4 | 4.1 |
| 2 −4 0 | 1.9581 | 46.33 | 2 | 334.2 | 3.8 |
| 2 −2 8 | 1.9346 | 46.93 | 2 | 447.4 | 6.7 |
| 2 0 7 | 1.9256 | 47.16 | 2 | 487.0 | 7.8 |
| 2 0 −8 | 1.9101 | 47.57 | 2 | 415.9 | 5.6 |
| −2 2 7 | 1.8987 | 47.87 | 2 | 437.7 | 6.1 |
| −3 2 6 | 1.8841 | 48.26 | 2 | 300.3 | 2.8 |
| −4 2 3 | 1.8833 | 48.29 | 2 | 398.9 | 5.0 |
| 0 2 −9 | 1.8388 | 49.53 | 2 | 401.1 | 4.7 |
| 4 −2 4 | 1.8298 | 49.79 | 2 | 347.1 | 3.5 |
| 0 2 7 | 1.8198 | 50.09 | 2 | 623.4 | 11.2 |
| 1 0 9 | 1.8056 | 50.51 | 2 | 340.3 | 3.3 |
| −1 1 9 | 1.7922 | 50.91 | 2 | 340.4 | 3.2 |
| 2 2 −6 | 1.7732 | 51.49 | 2 | 388.7 | 4.1 |
| 2 −2 9 | 1.7671 | 51.69 | 2 | 442.2 | 5.2 |
| −2 4 3 | 1.7556 | 52.05 | 2 | 363.3 | 3.5 |
| 4 −2 5 | 1.7463 | 52.35 | 2 | 472.4 | 5.8 |
| 2 0 −9 | 1.7458 | 52.36 | 2 | 357.8 | 3.3 |
| −2 2 8 | 1.7361 | 52.68 | 2 | 394.2 | 4.0 |
| 0 4 −2 | 1.7258 | 53.02 | 2 | 383.0 | 3.7 |
| 0 0 10 | 1.7256 | 53.02 | 2 | 416.8 | 4.4 |
| −4 2 5 | 1.7210 | 53.18 | 2 | 395.7 | 3.9 |
| 4 −4 0 | 1.7194 | 53.23 | 2 | 428.2 | 4.6 |
| 4 0 1 | 1.7044 | 53.74 | 2 | 540.0 | 7.1 |
| 4 −4 3 | 1.7043 | 53.74 | 2 | 376.1 | 3.5 |
| 4 0 −3 | 1.6987 | 53.93 | 2 | 365.8 | 3.2 |
| 2 −4 7 | 1.6967 | 54.00 | 2 | 582.4 | 8.2 |
| 0 4 −4 | 1.6961 | 54.02 | 2 | 366.8 | 3.3 |
| −4 4 1 | 1.6910 | 54.20 | 2 | 365.5 | 3.2 |
| 0 4 0 | 1.6886 | 54.28 | 2 | 466.7 | 5.2 |
| 2 2 −7 | 1.6867 | 54.35 | 2 | 454.4 | 4.9 |
| 2 2 4 | 1.6841 | 54.44 | 2 | 554.9 | 7.3 |
| −2 4 4 | 1.6687 | 54.98 | 2 | 489.1 | 5.6 |
| 4 −4 4 | 1.6674 | 55.03 | 2 | 397.9 | 3.7 |
| 4 0 2 | 1.6657 | 55.09 | 2 | 406.0 | 3.8 |
| 0 4 −5 | 1.6583 | 55.36 | 2 | 519.2 | 6.2 |
| 4 0 −4 | 1.6576 | 55.38 | 2 | 505.0 | 5.8 |
| 3 0 −8 | 1.6520 | 55.59 | 2 | 378.0 | 3.2 |
| −4 4 2 | 1.6488 | 55.70 | 2 | 342.8 | 2.6 |
| 0 4 1 | 1.6478 | 55.74 | 2 | 362.4 | 3.0 |
| −4 2 6 | 1.6318 | 56.34 | 2 | 411.2 | 3.7 |
| 4 0 −5 | 1.6054 | 57.35 | 2 | 392.7 | 3.3 |
| 0 0 11 | 1.5687 | 58.82 | 2 | 373.9 | 2.8 |
| 0 4 −7 | 1.5508 | 59.57 | 2 | 375.6 | 2.7 |
| 0 4 4 | 1.4724 | 63.09 | 2 | 411.1 | 2.9 |
| −4 4 5 | 1.4703 | 63.19 | 2 | 399.4 | 2.7 |
| 4 0 7 | 1.3580 | 69.11 | 2 | 435.5 | 2.7 |

### Limits

As a test, six supercells were drawn from the harmonic phonons' own distribution of displacements, with zero-point motion. This is the rms force that the harmonic constants miss in them, as a share of the whole, at the first of 100, 300 and 600 K where it passes 40%. A large share need not shift an element's mean frequency much.

| T (K) | All atoms of S4 | V | Rb | Po |
| --- | --- | --- | --- | --- |
| 300 | 32% | 29% | 47% | 31% |
| 600 | 49% | 43% | 68% | 47% |

Texture, absorption, anomalous scattering and diffuse scattering are left out. The peaks' angles have no error bar, since PET-MAD's relaxed structure is too far from DFT's for their lines to be compared. For these phonons DFT's structure of S4 was relaxed afresh in PET-MAD, which changed it by 3.2% in volume and up to 0.32 Å in an atom's place. Only the thermal motion and expansion come from the result, which can differ from the search's structure too. In S4 49% of the rms force at 600 K isn't harmonic, so its values at that temperature and above are rough. For Rb in S4 47% of the rms force isn't harmonic at 300 K, so that element's motion is rough from there. No separate long-range electric term is added to the phonons, so the splitting of longitudinal from transverse optical modes is missing at Γ and rough near it. No neutron scattering length is tabulated for Po in pymatgen, so there is no neutron pattern.

The expansion behind the warm cell proved to hang on the size of the strains used to find it, so that cell and its lines' angles are rough.

## Local structure and the atoms' vibrations of polymorph S4

The potential here is PET-MAD (pet-mad-s v1.6.0), an open one that learned r²SCAN and covers these elements. It has no spin–orbit coupling, and no bar covers that. Po is given a mass of 208.98, and the heat and damage of radioactive decay are left out.

Total scattering and X-ray absorption fine structure see distances between atoms, blurred by vibration. Neighbours tend to move together, so the blur is less than their separate motions would give. For two atoms joined by the unit vector d, the mean square relative displacement is σ² = d·U₁·d + d·U₂·d − 2⟨(d·u₁)(d·u₂)⟩, where U is an atom's own mean square displacement and the last term is summed over all the phonons with their phases.

### Polymorph S4

The phonons are PET-MAD's, from a supercell of 175 atoms and a mesh of 12×12×4 wave vectors. Distances are those of its static structure, with no thermal expansion.

#### Near contacts

Each row is a set of contacts that symmetry makes equal, in the first shell of its two elements. Two elements are listed if their shortest distance is within 1.25 times the larger of their nearest-neighbour distances. A shell ends at the widest gap in their distances that begins within 1.35 times the shortest. σ² is in Å². The last column is the share of the two atoms' separate motion at 300 K that their moving together removes.

| Pair | Length (Å) | In the primitive cell | σ² at 20 K | σ² at 100 K | σ² at 200 K | σ² at 300 K | σ² at 450 K | σ² at 600 K | Correlation |
| --- | --- | --- | --- | --- | --- | --- | --- | --- | --- |
| V–V | 2.548 | 1 | 0.0034 | 0.0046 | 0.0072 | 0.0101 | 0.0148 | 0.0195 | 76% |
| V–V | 2.958 | 1 | 0.0034 | 0.0049 | 0.0079 | 0.0112 | 0.0164 | 0.0217 | 72% |
| V–V | 3.071 | 1 | 0.0036 | 0.0050 | 0.0079 | 0.0113 | 0.0165 | 0.0218 | 75% |
| V–V | 3.403 | 1 | 0.0043 | 0.0076 | 0.0132 | 0.0192 | 0.0284 | 0.0376 | 54% |
| Rb–V | 4.463 | 1 | 0.0061 | 0.0147 | 0.0276 | 0.0410 | 0.0611 | 0.0813 | 35% |
| Rb–V | 4.575 | 1 | 0.0065 | 0.0168 | 0.0319 | 0.0474 | 0.0707 | 0.0941 | 32% |
| Rb–V | 4.580 | 1 | 0.0063 | 0.0168 | 0.0319 | 0.0474 | 0.0707 | 0.0942 | 46% |
| Rb–V | 4.581 | 1 | 0.0062 | 0.0148 | 0.0279 | 0.0413 | 0.0617 | 0.0821 | 32% |
| Rb–V | 4.602 | 1 | 0.0069 | 0.0193 | 0.0369 | 0.0549 | 0.0820 | 0.1091 | 29% |
| Rb–V | 4.664 | 1 | 0.0061 | 0.0153 | 0.0290 | 0.0430 | 0.0642 | 0.0855 | 37% |
| Rb–V | 4.683 | 1 | 0.0059 | 0.0133 | 0.0248 | 0.0367 | 0.0548 | 0.0729 | 35% |
| Rb–V | 4.691 | 1 | 0.0065 | 0.0172 | 0.0328 | 0.0487 | 0.0728 | 0.0968 | 28% |
| Rb–V | 4.699 | 1 | 0.0070 | 0.0195 | 0.0375 | 0.0557 | 0.0832 | 0.1108 | 29% |
| Rb–V | 4.717 | 1 | 0.0082 | 0.0253 | 0.0490 | 0.0730 | 0.1091 | 0.1453 | 24% |
| Rb–V | 4.751 | 1 | 0.0069 | 0.0187 | 0.0356 | 0.0530 | 0.0791 | 0.1053 | 36% |
| Rb–V | 4.778 | 1 | 0.0063 | 0.0150 | 0.0284 | 0.0420 | 0.0627 | 0.0834 | 23% |
| Rb–V | 4.787 | 1 | 0.0063 | 0.0158 | 0.0299 | 0.0443 | 0.0661 | 0.0880 | 30% |
| Rb–V | 4.813 | 1 | 0.0065 | 0.0168 | 0.0319 | 0.0474 | 0.0707 | 0.0941 | 25% |
| Rb–V | 4.825 | 1 | 0.0065 | 0.0162 | 0.0307 | 0.0455 | 0.0679 | 0.0903 | 23% |
| Rb–V | 4.856 | 1 | 0.0071 | 0.0183 | 0.0348 | 0.0516 | 0.0771 | 0.1026 | 17% |
| Rb–V | 4.887 | 1 | 0.0072 | 0.0189 | 0.0361 | 0.0536 | 0.0800 | 0.1065 | 24% |
| Rb–V | 4.906 | 1 | 0.0076 | 0.0208 | 0.0399 | 0.0594 | 0.0887 | 0.1182 | 18% |
| Rb–V | 4.956 | 1 | 0.0142 | 0.0550 | 0.1084 | 0.1620 | 0.2427 | 0.3234 | −6% |
| Rb–V | 5.003 | 1 | 0.0070 | 0.0184 | 0.0350 | 0.0520 | 0.0777 | 0.1034 | 19% |
| Rb–V | 5.092 | 1 | 0.0066 | 0.0163 | 0.0309 | 0.0459 | 0.0685 | 0.0912 | 25% |
| Rb–V | 5.101 | 1 | 0.0079 | 0.0223 | 0.0429 | 0.0638 | 0.0953 | 0.1269 | 22% |
| Rb–V | 5.124 | 1 | 0.0211 | 0.0888 | 0.1760 | 0.2634 | 0.3948 | 0.5263 | −11% |
| Rb–V | 5.228 | 1 | 0.0072 | 0.0189 | 0.0361 | 0.0537 | 0.0802 | 0.1068 | 19% |
| Rb–V | 5.355 | 1 | 0.0065 | 0.0167 | 0.0316 | 0.0469 | 0.0700 | 0.0932 | 22% |
| Rb–V | 5.379 | 1 | 0.0113 | 0.0406 | 0.0795 | 0.1188 | 0.1779 | 0.2370 | −5% |
| Rb–V | 5.404 | 1 | 0.0073 | 0.0206 | 0.0396 | 0.0589 | 0.0879 | 0.1171 | 24% |
| Rb–V | 5.644 | 1 | 0.0073 | 0.0208 | 0.0400 | 0.0596 | 0.0890 | 0.1185 | 23% |
| V–Po | 2.541 | 1 | 0.0015 | 0.0017 | 0.0023 | 0.0030 | 0.0043 | 0.0056 | 95% |
| V–Po | 2.546 | 1 | 0.0015 | 0.0016 | 0.0021 | 0.0028 | 0.0039 | 0.0051 | 94% |
| V–Po | 2.550 | 1 | 0.0015 | 0.0016 | 0.0022 | 0.0029 | 0.0040 | 0.0053 | 96% |
| V–Po | 2.557 | 1 | 0.0015 | 0.0017 | 0.0022 | 0.0029 | 0.0042 | 0.0054 | 95% |
| V–Po | 2.557 | 1 | 0.0016 | 0.0018 | 0.0025 | 0.0034 | 0.0048 | 0.0063 | 92% |
| V–Po | 2.579 | 1 | 0.0018 | 0.0020 | 0.0028 | 0.0038 | 0.0055 | 0.0072 | 91% |
| V–Po | 2.583 | 1 | 0.0017 | 0.0018 | 0.0025 | 0.0034 | 0.0048 | 0.0063 | 91% |
| V–Po | 2.596 | 1 | 0.0017 | 0.0019 | 0.0026 | 0.0036 | 0.0051 | 0.0067 | 93% |
| V–Po | 2.668 | 1 | 0.0021 | 0.0025 | 0.0037 | 0.0051 | 0.0074 | 0.0097 | 89% |
| V–Po | 2.679 | 1 | 0.0021 | 0.0025 | 0.0037 | 0.0051 | 0.0074 | 0.0097 | 87% |
| V–Po | 2.683 | 1 | 0.0021 | 0.0026 | 0.0039 | 0.0054 | 0.0078 | 0.0103 | 87% |
| V–Po | 2.689 | 1 | 0.0022 | 0.0027 | 0.0041 | 0.0057 | 0.0083 | 0.0110 | 88% |
| V–Po | 2.690 | 1 | 0.0021 | 0.0025 | 0.0038 | 0.0053 | 0.0076 | 0.0100 | 87% |
| V–Po | 2.711 | 1 | 0.0022 | 0.0028 | 0.0044 | 0.0062 | 0.0090 | 0.0118 | 89% |
| V–Po | 2.723 | 1 | 0.0022 | 0.0029 | 0.0045 | 0.0063 | 0.0092 | 0.0122 | 89% |
| V–Po | 2.728 | 1 | 0.0023 | 0.0029 | 0.0045 | 0.0064 | 0.0094 | 0.0124 | 90% |
| V–Po | 2.750 | 1 | 0.0024 | 0.0032 | 0.0052 | 0.0073 | 0.0107 | 0.0142 | 85% |
| V–Po | 2.759 | 1 | 0.0022 | 0.0036 | 0.0061 | 0.0087 | 0.0128 | 0.0170 | 84% |
| V–Po | 2.795 | 1 | 0.0025 | 0.0038 | 0.0063 | 0.0091 | 0.0133 | 0.0177 | 84% |
| V–Po | 2.889 | 1 | 0.0029 | 0.0044 | 0.0075 | 0.0109 | 0.0160 | 0.0213 | 78% |
| V–Po | 2.895 | 1 | 0.0026 | 0.0042 | 0.0071 | 0.0103 | 0.0152 | 0.0201 | 78% |
| V–Po | 3.002 | 1 | 0.0029 | 0.0050 | 0.0087 | 0.0127 | 0.0188 | 0.0250 | 74% |
| V–Po | 3.011 | 1 | 0.0030 | 0.0050 | 0.0087 | 0.0127 | 0.0188 | 0.0250 | 76% |
| V–Po | 3.038 | 1 | 0.0030 | 0.0054 | 0.0095 | 0.0139 | 0.0205 | 0.0273 | 68% |
| V–Po | 3.048 | 1 | 0.0030 | 0.0051 | 0.0088 | 0.0129 | 0.0190 | 0.0252 | 68% |
| V–Po | 3.060 | 1 | 0.0032 | 0.0058 | 0.0104 | 0.0152 | 0.0225 | 0.0299 | 67% |
| Rb–Po | 3.754 | 1 | 0.0041 | 0.0096 | 0.0183 | 0.0271 | 0.0405 | 0.0539 | 54% |
| Rb–Po | 3.788 | 1 | 0.0044 | 0.0108 | 0.0206 | 0.0307 | 0.0458 | 0.0610 | 47% |
| Rb–Po | 3.799 | 1 | 0.0048 | 0.0123 | 0.0236 | 0.0351 | 0.0525 | 0.0699 | 42% |
| Rb–Po | 3.805 | 1 | 0.0047 | 0.0121 | 0.0232 | 0.0346 | 0.0517 | 0.0688 | 46% |
| Rb–Po | 3.818 | 1 | 0.0052 | 0.0146 | 0.0283 | 0.0422 | 0.0631 | 0.0841 | 51% |
| Rb–Po | 3.825 | 1 | 0.0051 | 0.0134 | 0.0258 | 0.0384 | 0.0575 | 0.0765 | 51% |
| Rb–Po | 3.838 | 1 | 0.0045 | 0.0111 | 0.0213 | 0.0317 | 0.0474 | 0.0631 | 55% |
| Rb–Po | 3.882 | 1 | 0.0051 | 0.0135 | 0.0261 | 0.0389 | 0.0581 | 0.0774 | 38% |
| Rb–Po | 3.884 | 1 | 0.0049 | 0.0124 | 0.0239 | 0.0356 | 0.0532 | 0.0708 | 44% |
| Rb–Po | 3.934 | 1 | 0.0051 | 0.0141 | 0.0272 | 0.0405 | 0.0606 | 0.0807 | 41% |
| Rb–Po | 3.937 | 1 | 0.0051 | 0.0132 | 0.0254 | 0.0379 | 0.0566 | 0.0754 | 37% |
| Rb–Po | 3.945 | 1 | 0.0056 | 0.0154 | 0.0299 | 0.0445 | 0.0666 | 0.0887 | 38% |
| Rb–Po | 3.945 | 1 | 0.0061 | 0.0183 | 0.0356 | 0.0531 | 0.0795 | 0.1059 | 31% |
| Rb–Po | 3.950 | 1 | 0.0055 | 0.0151 | 0.0292 | 0.0435 | 0.0650 | 0.0866 | 42% |
| Rb–Po | 3.950 | 1 | 0.0057 | 0.0159 | 0.0308 | 0.0459 | 0.0687 | 0.0915 | 41% |
| Rb–Po | 3.951 | 1 | 0.0058 | 0.0166 | 0.0322 | 0.0480 | 0.0718 | 0.0956 | 33% |
| Rb–Po | 3.960 | 1 | 0.0091 | 0.0328 | 0.0646 | 0.0966 | 0.1448 | 0.1929 | 36% |
| Rb–Po | 3.966 | 1 | 0.0053 | 0.0144 | 0.0278 | 0.0414 | 0.0619 | 0.0825 | 34% |
| Rb–Po | 3.971 | 1 | 0.0057 | 0.0160 | 0.0309 | 0.0461 | 0.0690 | 0.0919 | 39% |
| Rb–Po | 3.971 | 1 | 0.0057 | 0.0169 | 0.0328 | 0.0489 | 0.0731 | 0.0974 | 27% |
| Rb–Po | 3.978 | 1 | 0.0056 | 0.0152 | 0.0295 | 0.0440 | 0.0658 | 0.0876 | 43% |
| Rb–Po | 3.980 | 1 | 0.0062 | 0.0183 | 0.0356 | 0.0532 | 0.0796 | 0.1060 | 42% |
| Rb–Po | 3.981 | 1 | 0.0055 | 0.0150 | 0.0290 | 0.0432 | 0.0646 | 0.0861 | 48% |
| Rb–Po | 4.002 | 1 | 0.0079 | 0.0258 | 0.0506 | 0.0756 | 0.1132 | 0.1509 | 46% |
| Rb–Po | 4.004 | 1 | 0.0065 | 0.0196 | 0.0383 | 0.0571 | 0.0855 | 0.1139 | 37% |
| Rb–Po | 4.006 | 1 | 0.0086 | 0.0300 | 0.0590 | 0.0883 | 0.1323 | 0.1763 | 59% |
| Rb–Po | 4.007 | 1 | 0.0062 | 0.0182 | 0.0354 | 0.0528 | 0.0790 | 0.1052 | 34% |
| Rb–Po | 4.010 | 1 | 0.0060 | 0.0171 | 0.0333 | 0.0496 | 0.0742 | 0.0989 | 36% |
| Rb–Po | 4.010 | 1 | 0.0054 | 0.0149 | 0.0289 | 0.0431 | 0.0644 | 0.0858 | 32% |
| Rb–Po | 4.011 | 1 | 0.0063 | 0.0188 | 0.0365 | 0.0545 | 0.0816 | 0.1087 | 33% |
| Rb–Po | 4.025 | 1 | 0.0060 | 0.0174 | 0.0339 | 0.0506 | 0.0757 | 0.1008 | 30% |
| Rb–Po | 4.029 | 1 | 0.0058 | 0.0166 | 0.0321 | 0.0479 | 0.0717 | 0.0956 | 25% |
| Rb–Po | 4.032 | 1 | 0.0071 | 0.0230 | 0.0451 | 0.0674 | 0.1008 | 0.1344 | 24% |
| Rb–Po | 4.043 | 1 | 0.0062 | 0.0182 | 0.0355 | 0.0530 | 0.0793 | 0.1056 | 33% |
| Rb–Po | 4.049 | 1 | 0.0107 | 0.0402 | 0.0794 | 0.1188 | 0.1780 | 0.2373 | 36% |
| Rb–Po | 4.052 | 1 | 0.0061 | 0.0179 | 0.0348 | 0.0520 | 0.0778 | 0.1037 | 27% |
| Rb–Po | 4.056 | 1 | 0.0067 | 0.0204 | 0.0398 | 0.0595 | 0.0890 | 0.1186 | 31% |
| Rb–Po | 4.056 | 1 | 0.0056 | 0.0156 | 0.0303 | 0.0452 | 0.0676 | 0.0900 | 25% |
| Rb–Po | 4.071 | 1 | 0.0056 | 0.0163 | 0.0316 | 0.0472 | 0.0706 | 0.0940 | 23% |
| Rb–Po | 4.074 | 1 | 0.0063 | 0.0186 | 0.0363 | 0.0541 | 0.0810 | 0.1079 | 30% |
| Rb–Po | 4.074 | 1 | 0.0057 | 0.0166 | 0.0322 | 0.0481 | 0.0719 | 0.0958 | 18% |
| Rb–Po | 4.091 | 1 | 0.0065 | 0.0198 | 0.0387 | 0.0577 | 0.0864 | 0.1151 | 25% |
| Rb–Po | 4.111 | 1 | 0.0074 | 0.0241 | 0.0473 | 0.0706 | 0.1057 | 0.1409 | 35% |
| Rb–Po | 4.136 | 1 | 0.0061 | 0.0178 | 0.0347 | 0.0517 | 0.0774 | 0.1031 | 18% |
| Rb–Po | 4.140 | 1 | 0.0077 | 0.0252 | 0.0495 | 0.0740 | 0.1108 | 0.1476 | 24% |
| Rb–Po | 4.172 | 1 | 0.0067 | 0.0215 | 0.0419 | 0.0626 | 0.0937 | 0.1249 | 16% |
| Rb–Po | 4.196 | 1 | 0.0130 | 0.0512 | 0.1015 | 0.1520 | 0.2278 | 0.3036 | 21% |
| Rb–Po | 4.222 | 1 | 0.0072 | 0.0232 | 0.0454 | 0.0678 | 0.1015 | 0.1352 | 44% |
| Rb–Po | 4.284 | 1 | 0.0193 | 0.0822 | 0.1634 | 0.2448 | 0.3670 | 0.4892 | 7% |
| Rb–Po | 4.338 | 1 | 0.0079 | 0.0264 | 0.0519 | 0.0775 | 0.1161 | 0.1547 | 4% |
| Rb–Po | 4.517 | 1 | 0.0069 | 0.0221 | 0.0432 | 0.0645 | 0.0965 | 0.1286 | 8% |
| Rb–Po | 4.579 | 1 | 0.0313 | 0.1417 | 0.2824 | 0.4233 | 0.6348 | 0.8463 | −32% |
| Rb–Po | 4.736 | 1 | 0.0081 | 0.0275 | 0.0539 | 0.0806 | 0.1208 | 0.1609 | 2% |
| Po–Po | 3.033 | 1 | 0.0017 | 0.0031 | 0.0056 | 0.0083 | 0.0123 | 0.0164 | 92% |
| Po–Po | 3.109 | 1 | 0.0019 | 0.0037 | 0.0068 | 0.0100 | 0.0148 | 0.0197 | 89% |
| Po–Po | 3.218 | 1 | 0.0026 | 0.0064 | 0.0123 | 0.0183 | 0.0273 | 0.0363 | 83% |
| Po–Po | 3.323 | 1 | 0.0028 | 0.0074 | 0.0143 | 0.0212 | 0.0318 | 0.0423 | 78% |
| Po–Po | 3.528 | 1 | 0.0038 | 0.0121 | 0.0236 | 0.0352 | 0.0527 | 0.0703 | 51% |

Where a shell is narrow, a measurement sees its thermal σ² and the static variance of its lengths added together. By kind, and split at any gap of over 0.2 Å, these are:

| Pair | Contacts in the primitive cell | Mean length (Å) | Static variance (Å²) | Thermal σ² at 20 K (Å²) | At 300 K | Range of lengths (Å) | Range of σ² at 300 K |
| --- | --- | --- | --- | --- | --- | --- | --- |
| V–V from 2.55 Å | 1 | 2.548 | 0.0000 | 0.0034 | 0.0101 | 2.548 to 2.548 | 0.0101 to 0.0101 |
| V–V from 2.96 Å | 2 | 3.014 | 0.0032 | 0.0035 | 0.0112 | 2.958 to 3.071 | 0.0112 to 0.0113 |
| V–V from 3.40 Å | 1 | 3.403 | 0.0000 | 0.0043 | 0.0192 | 3.403 to 3.403 | 0.0192 to 0.0192 |
| Rb–V from 4.46 Å | 27 | 4.870 | 0.0663 | 0.0077 | 0.0649 | 4.463 to 5.404 | 0.0367 to 0.2634 |
| Rb–V from 5.64 Å | 1 | 5.644 | 0.0000 | 0.0073 | 0.0596 | 5.644 to 5.644 | 0.0596 to 0.0596 |
| V–Po | 26 | 2.743 | 0.0288 | 0.0022 | 0.0071 | 2.541 to 3.060 | 0.0028 to 0.0152 |
| Rb–Po | 53 | 4.037 | 0.0340 | 0.0070 | 0.0659 | 3.754 to 4.736 | 0.0271 to 0.4233 |
| Po–Po from 3.03 Å | 4 | 3.171 | 0.0121 | 0.0022 | 0.0144 | 3.033 to 3.323 | 0.0083 to 0.0212 |
| Po–Po from 3.53 Å | 1 | 3.528 | 0.0000 | 0.0038 | 0.0352 | 3.528 to 3.528 | 0.0352 to 0.0352 |

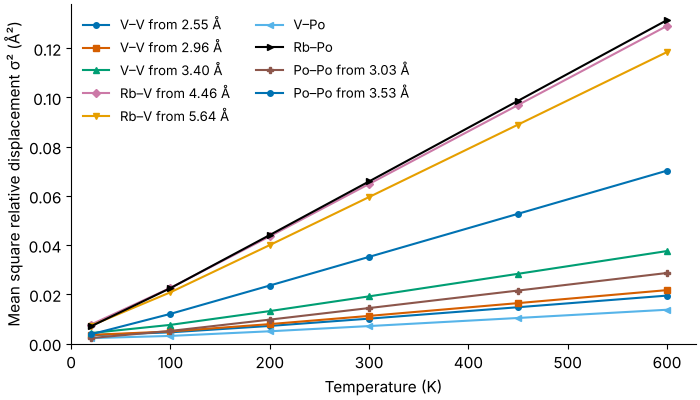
The mean σ² of each kind of near contact in S4. A stiff bond has a small value that rises slowly.

#### Pair distribution

Every pair within 13.5 Å adds a Gaussian of variance σ² at its distance. With ρᵢⱼ(r) the pairs of two elements per Å and per atom, each counted from both of its atoms, ρ the atoms per Å³ and w an element's weight, G(r) = Σ wᵢ·wⱼ·ρᵢⱼ(r)/(⟨w⟩²·r) − 4πr·ρ. Here ρ = 1/38.360. For X-rays w is taken as the atomic number. At 300 K, in 1/Å²:

| r (Å) | X-rays |
| --- | --- |
| 1.20 | −0.39 |
| 1.30 | −0.43 |
| 1.40 | −0.46 |
| 1.50 | −0.49 |
| 1.60 | −0.52 |
| 1.70 | −0.56 |
| 1.80 | −0.59 |
| 1.90 | −0.62 |
| 2.00 | −0.66 |
| 2.10 | −0.69 |
| 2.20 | −0.72 |
| 2.30 | −0.75 |
| 2.40 | −0.76 |
| 2.50 | −0.28 |
| 2.60 | 0.16 |
| 2.70 | −0.04 |
| 2.80 | −0.39 |
| 2.90 | −0.51 |
| 3.00 | −0.31 |
| 3.10 | −0.31 |
| 3.20 | −0.55 |
| 3.30 | −0.72 |
| 3.40 | −0.76 |
| 3.50 | −0.66 |
| 3.60 | −0.29 |
| 3.70 | 0.46 |
| 3.80 | 1.49 |
| 3.90 | 2.46 |
| 4.00 | 3.06 |
| 4.10 | 2.83 |
| 4.20 | 1.77 |
| 4.30 | 0.61 |
| 4.40 | −0.19 |
| 4.50 | −0.59 |
| 4.60 | −0.70 |
| 4.70 | −0.69 |
| 4.80 | −0.65 |
| 4.90 | −0.66 |
| 5.00 | −0.67 |
| 5.10 | −0.61 |
| 5.20 | −0.53 |
| 5.30 | −0.52 |
| 5.40 | −0.52 |
| 5.50 | −0.39 |
| 5.60 | −0.23 |
| 5.70 | −0.25 |
| 5.80 | −0.46 |
| 5.90 | −0.65 |
| 6.00 | −0.68 |
| 6.10 | −0.62 |
| 6.20 | −0.55 |
| 6.30 | −0.51 |
| 6.40 | −0.42 |
| 6.50 | −0.20 |
| 6.60 | 0.17 |
| 6.70 | 0.62 |
| 6.80 | 1.01 |
| 6.90 | 1.20 |
| 7.00 | 1.12 |
| 7.10 | 0.85 |
| 7.20 | 0.49 |
| 7.30 | 0.21 |
| 7.40 | 0.11 |
| 7.50 | 0.14 |
| 7.60 | 0.20 |
| 7.70 | 0.27 |
| 7.80 | 0.42 |
| 7.90 | 0.61 |
| 8.00 | 0.64 |

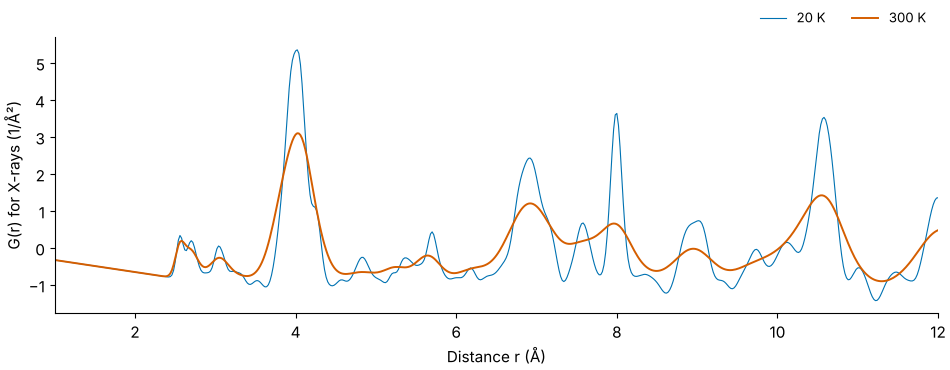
The reduced pair distribution function of S4 at 20 and 300 K, weighted for X-rays. The peaks' widths come from harmonic vibration alone, with no instrument's blur.

#### Kinetic energies and isotopes

An atom's kinetic energy K is half of its share of every mode's energy, and its mean force constant is its mass times its mean square angular frequency. K exceeds the classical 3kT/2 by an amount that, when hot, goes as the force constant over the mass, so among one element's sites the stiffest draws the heavy isotopes most. Modes too soft to count elsewhere are given their classical energy here. For a nominal isotope one unit heavier than the element's mean mass m, whether or not it has one, ln β = (K/kT − 3/2)/(m + 1), to first order in the mass. For the first site below at 300 K that is (42.377/25.852 − 1.5)/(50.94 + 1) = 2.68×10⁻³. Between two phases at equilibrium the difference of their 1000 ln β is the vibrational part of the fractionation, per thousand. In the heaviest elements the nucleus's size matters more.

| Element | Atoms | Nearest neighbour (Å) | K at 20 K (meV) | K at 300 K | K at 600 K | Force constant (N/m) | 1000 ln β at 300 K | At 600 K |
| --- | --- | --- | --- | --- | --- | --- | --- | --- |
| V | 1 | 2.579 | 19.758 | 42.377 | 79.386 | 149 | 2.68 | 0.68 |
| V | 1 | 2.541 | 21.081 | 42.904 | 79.660 | 171 | 3.07 | 0.78 |
| V | 1 | 2.546 | 24.309 | 44.159 | 80.311 | 224 | 4.01 | 1.03 |
| V | 1 | 2.548 | 17.493 | 41.579 | 78.975 | 115 | 2.09 | 0.53 |
| V | 1 | 2.548 | 16.662 | 41.369 | 78.868 | 106 | 1.93 | 0.49 |
| Rb | 1 | 3.950 | 4.923 | 38.971 | 77.653 | 13 | 0.09 | 0.02 |
| Rb | 1 | 3.754 | 5.461 | 39.029 | 77.682 | 17 | 0.11 | 0.03 |
| Rb | 1 | 3.825 | 4.367 | 38.926 | 77.630 | 10 | 0.07 | 0.02 |
| Rb | 1 | 3.788 | 5.856 | 39.068 | 77.701 | 20 | 0.13 | 0.03 |
| Rb | 1 | 3.799 | 5.285 | 39.007 | 77.671 | 16 | 0.10 | 0.03 |
| Po | 1 | 2.579 | 6.386 | 39.246 | 77.792 | 78 | not calculated | not calculated |
| Po | 1 | 2.723 | 6.505 | 39.214 | 77.775 | 73 | not calculated | not calculated |
| Po | 1 | 2.583 | 6.734 | 39.315 | 77.827 | 90 | not calculated | not calculated |
| Po | 1 | 2.795 | 6.009 | 39.140 | 77.738 | 60 | not calculated | not calculated |
| Po | 1 | 2.759 | 5.733 | 39.134 | 77.735 | 59 | not calculated | not calculated |
| Po | 1 | 2.557 | 5.857 | 39.192 | 77.765 | 70 | not calculated | not calculated |
| Po | 1 | 2.683 | 6.735 | 39.274 | 77.806 | 83 | not calculated | not calculated |
| Po | 1 | 2.668 | 7.023 | 39.347 | 77.843 | 95 | not calculated | not calculated |
| Po | 1 | 2.679 | 6.968 | 39.330 | 77.834 | 92 | not calculated | not calculated |
| Po | 1 | 2.550 | 6.386 | 39.283 | 77.812 | 85 | not calculated | not calculated |
| Po | 1 | 2.546 | 6.609 | 39.324 | 77.832 | 92 | not calculated | not calculated |
| Po | 1 | 2.557 | 6.491 | 39.289 | 77.814 | 86 | not calculated | not calculated |
| Po | 1 | 2.541 | 5.867 | 39.207 | 77.773 | 72 | not calculated | not calculated |
| Po | 1 | 2.596 | 6.904 | 39.340 | 77.840 | 94 | not calculated | not calculated |
| Po | 1 | 2.728 | 6.466 | 39.213 | 77.775 | 73 | not calculated | not calculated |

### Limits

As a test, six supercells were drawn from the harmonic phonons' own distribution of displacements, with zero-point motion. This is the rms force that the harmonic constants miss in them, as a share of the whole, at the first of 100, 300 and 600 K where it passes 40%. A large share need not shift an element's mean frequency much.

| T (K) | All atoms of S4 | V | Rb | Po |
| --- | --- | --- | --- | --- |
| 300 | 32% | 29% | 47% | 31% |
| 600 | 49% | 43% | 68% | 47% |

The motion is harmonic, so the peaks are symmetric. These values have no error bar of their own. For these phonons DFT's structure of S4 was relaxed afresh in PET-MAD, which changed it by 3.2% in volume and up to 0.32 Å in an atom's place. The phonons are those of the result, which can differ from the search's structure too. In S4 49% of the rms force at 600 K isn't harmonic, so its values at that temperature and above are rough. For Rb in S4 47% of the rms force isn't harmonic at 300 K, so that element's motion is rough from there. No separate long-range electric term is added to the phonons, so the splitting of longitudinal from transverse optical modes is missing at Γ and rough near it. The Rb–Po shell has no clear end, as the next distance after 4.736 Å is 4.921 Å. No neutron scattering length is tabulated for Po in pymatgen, so no G(r) is given for neutrons.
